# Simulated properties of Y2Si3Se3F30, polymorph S73

The nominal charges in Y2Si3Se3F30 are Y +3, Si +4, Se +4 and F -1. A structure search gave the polymorphs and their orderings their names. “The learned potential” is the interatomic potential of that search. Our DFT code, like VASP, is a plane-wave DFT code. These logs supplement a report on the compound, whose other calculations supply the inputs that aren't derived here.

S73, an ordered state, as relaxed in r²SCAN+rVV10 with no U, in fractional coordinates:
P1; a 6.287, b 7.697, c 11.438, α 97.9, β 99.1, γ 100.2
Y 0.545 0.908 0.966
Y 0.014 0.324 0.090
Si 0.114 0.840 0.087
Si 0.258 0.656 0.644
Si 0.434 0.376 0.937
Se 0.846 0.672 0.351
Se 0.276 0.287 0.429
Se 0.788 0.218 0.734
F 0.269 0.201 0.562
F 0.774 0.840 0.447
F 0.738 0.122 0.105
F 0.866 0.467 0.234
F 0.976 0.101 0.695
F 0.111 0.549 0.723
F 0.647 0.698 0.241
F 0.063 0.859 0.225
F 0.391 0.884 0.134
F 0.168 0.823 0.945
F 0.401 0.377 0.080
F 0.459 0.366 0.795
F 0.105 0.524 0.514
F 0.757 0.294 0.598
F 0.008 0.183 0.382
F 0.570 0.050 0.676
F 0.680 0.515 0.406
F 0.384 0.114 0.370
F 0.236 0.355 0.267
F 0.474 0.595 0.610
F 0.419 0.787 0.772
F 0.184 0.827 0.600
F 0.459 0.600 0.956
F 0.150 0.346 0.905
F 0.713 0.400 0.980
F 0.404 0.146 0.919
F 0.799 0.080 0.881
F 0.843 0.797 0.026
F 0.129 0.063 0.087
F 0.108 0.618 0.082
Y has 8 F at 2.16–2.42 Å; Si has 5 or 6 F at 1.59–1.73 Å; Se has 3 or 4 F at 1.68–1.99 Å.
By those neighbours, the Y polyhedra share corners with one another and form isolated groups; no two Si share an anion; no two Se share an anion. All the bonds between cations and anions together form isolated groups and sheets.

A calculation below may use another cell or other axes, or relax the structure again.

## Charges and bonding of Y2Si3Se3F30 in polymorph S73

It is one ordered structure, in space group P1.

Bader's analysis divides space at the surfaces across which the electron density has no gradient, so that each nucleus has a basin. The basins were found in the density of all electrons, rebuilt from the projector-augmented waves, with the weights of Yu and Trinkle in critic2. The smooth valence density was then added up in them, since a grid can't resolve the cusps at the nuclei.

The cell has 38 atoms, and these vectors in Å, which fix the axes x, y and z and all fractional coordinates: a₁ = (6.2873, 0.0011, -0.0023); a₂ = (-1.3598, 7.5764, -0.0139); a₃ = (-1.8031, -1.8929, 11.1351). The density is that of r²SCAN+rVV10 in VASP at 600 eV, on a 4×3×2 mesh of k-points, and is tabulated on a grid of 108×144×192 points.

```
       N       E                     dE             d eps       ncg     rms          rms(c)
DAV:   1    -0.307264658536E+03   -0.30726E+03   -0.64593E+00  6408   0.179E+01    0.439E+00
DAV:   2    -0.307145244431E+03    0.11941E+00   -0.78363E-01  6952   0.635E+00    0.307E+00
DAV:   3    -0.307135123568E+03    0.10121E-01   -0.10501E-01  6768   0.170E+00    0.141E+00
DAV:   4    -0.307133629333E+03    0.14942E-02   -0.20647E-02  6976   0.113E+00    0.521E-01
DAV:   5    -0.307131441539E+03    0.21878E-02   -0.42675E-03  7144   0.500E-01    0.140E-01
DAV:   6    -0.307131283048E+03    0.15849E-03   -0.21401E-03  7184   0.270E-01    0.116E-01
DAV:   7    -0.307131077735E+03    0.20531E-03   -0.36830E-04  7440   0.209E-01    0.283E-02
DAV:   8    -0.307131051608E+03    0.26126E-04   -0.32054E-04  7072   0.109E-01    0.333E-02
DAV:   9    -0.307131023840E+03    0.27768E-04   -0.39905E-05  4712   0.644E-02    0.226E-02
DAV:  10    -0.307131027281E+03   -0.34412E-05   -0.46082E-05  4896   0.467E-02
   1 F= -.30713103E+03 E0= -.30713103E+03  d E =-.314100E-24
```

This is critic2's table, with the atoms in order of atomic number. Volumes are in bohr³, each of 0.14818 Å³. The last column has the valence electrons in each basin, and the columns cp, ncp and mult, which label the sites, aren't used. Nor are Pop and Lap, the sums of the whole density and its Laplacian, which the cusps spoil.

```
* Integrated atomic properties
# Integrable properties 1 to 4
# Id   cp   ncp   Name  Z   mult     Volume            Pop             Lap          electrons
  1    1    1      F    9   --   9.88078662E+01  9.69637385E+00 -1.09263548E-01  7.59604549E+00
  2    2    2      F    9   --   1.39357077E+02  9.59438387E+00  1.30896856E-03  7.59895523E+00
  3    3    3      F    9   --   1.07247364E+02  9.75221150E+00  7.66186236E-02  7.77437768E+00
  4    4    4      F    9   --   9.79521622E+01  9.68418702E+00 -7.52322403E-03  7.70218074E+00
  5    5    5      F    9   --   1.12588436E+02  9.52130419E+00  2.64153299E-01  7.55089550E+00
  6    6    6      F    9   --   1.20868648E+02  9.89974795E+00 -7.58736057E-02  7.83506724E+00
  7    7    7      F    9   --   1.08186511E+02  9.54485320E+00  8.41937087E-03  7.55925571E+00
  8    8    8      F    9   --   1.05138434E+02  9.86472470E+00 -1.46773487E-01  7.83022786E+00
  9    9    9      F    9   --   9.77754645E+01  9.81268534E+00 -1.93905132E-02  7.82240148E+00
  10   10   10     F    9   --   1.03083183E+02  9.81035192E+00  1.73835258E-01  7.82823435E+00
  11   11   11     F    9   --   8.98381570E+01  9.81506081E+00  8.15125488E-01  7.83167317E+00
  12   12   12     F    9   --   1.00320832E+02  9.81924614E+00 -1.44316285E-01  7.82820816E+00
  13   13   13     F    9   --   9.72794383E+01  9.78585480E+00  3.84473217E-02  7.81997159E+00
  14   14   14     F    9   --   1.10603657E+02  9.59741674E+00 -1.35369559E-01  7.59226404E+00
  15   15   15     F    9   --   1.14002459E+02  9.55899556E+00 -4.52988159E-02  7.56131395E+00
  16   16   16     F    9   --   9.93397687E+01  9.55063191E+00 -2.98893830E-02  7.55446268E+00
  17   17   17     F    9   --   1.06250850E+02  9.58989332E+00 -3.13211332E-02  7.58523005E+00
  18   18   18     F    9   --   1.31382277E+02  9.56006296E+00 -3.26307960E-02  7.56864490E+00
  19   19   19     F    9   --   1.03811334E+02  9.68813817E+00 -1.70300622E-02  7.70514161E+00
  20   20   20     F    9   --   1.30242691E+02  9.86482022E+00  5.91336836E-01  7.83496282E+00
  21   21   21     F    9   --   9.79777519E+01  9.83825380E+00 -2.15853290E-01  7.83190344E+00
  22   22   22     F    9   --   1.28399166E+02  9.89940247E+00 -1.10584561E-01  7.83093977E+00
  23   23   23     F    9   --   8.70967474E+01  9.80735678E+00 -1.10481279E+00  7.84581879E+00
  24   24   24     F    9   --   8.50857462E+01  9.89354471E+00  3.51986803E-01  7.83472248E+00
  25   25   25     F    9   --   8.90285759E+01  9.87173053E+00  7.44281048E-01  7.84362413E+00
  26   26   26     F    9   --   9.05749309E+01  9.82384077E+00 -1.19796057E+00  7.84537631E+00
  27   27   27     F    9   --   9.81008698E+01  9.72220775E+00 -3.35306965E-01  7.73777642E+00
  28   28   28     F    9   --   9.56719699E+01  9.92568202E+00  1.51259925E-01  7.83379437E+00
  29   29   29     F    9   --   8.51250371E+01  9.88510914E+00 -6.11284350E-01  7.84737497E+00
  30   30   30     F    9   --   9.04241865E+01  9.86428578E+00 -7.01504497E-01  7.84602449E+00
  31   31   31     Si   14  --   1.57973047E+01  1.04894398E+01  1.02883284E+00  6.46861091E-01
  32   32   32     Si   14  --   1.78607948E+01  1.05348423E+01 -4.22723224E-01  6.80545106E-01
  33   33   33     Si   14  --   1.60294849E+01  1.11670369E+01  3.86766729E-01  6.49847934E-01
  34   34   34     Se   34  --   8.95264331E+01  3.01397007E+01 -1.35432778E-02  3.54463196E+00
  35   35   35     Se   34  --   7.60933124E+01  3.02933095E+01 -1.98539044E-02  3.55187537E+00
  36   36   36     Se   34  --   8.21152992E+01  3.24749959E+01  4.79702039E-01  3.54830821E+00
  37   37   37     Y    39  --   7.99255935E+01  3.52406771E+01  2.56033559E-01  8.55063620E+00
  38   38   38     Y    39  --   7.93109018E+01  3.50144154E+01  1.59999738E-01  8.55042415E+00
------------------------------------------------------------------------------------------------
  Sum                            3.57822071E+03  4.87896776E+02 -6.45777876E-12  2.61999999E+02
```

critic2 took 8.9 s, reading the grids included, with 16 threads (AMD EPYC).

The basins hold 262.000 of the cell's 262 valence electrons, and fill 530.24 of its 530.24 Å³. An atom's charge is the valence count that the calculation gives it, less the electrons N in its basin. Its radius is that of a sphere of the basin's volume.

| Site | Atoms | Fractional position | Valence | N | Charge (e) | Volume (Å³) | Radius (Å) |
| --- | --- | --- | --- | --- | --- | --- | --- |
| Y1 | 1 | 0.545 0.908 0.966 | 11 | 8.551 | +2.449 | 11.84 | 1.41 |
| Y2 | 1 | 0.014 0.324 0.090 | 11 | 8.550 | +2.450 | 11.75 | 1.41 |
| Si1 | 1 | 0.114 0.840 0.087 | 4 | 0.647 | +3.353 | 2.34 | 0.82 |
| Si2 | 1 | 0.258 0.656 0.644 | 4 | 0.680 | +3.320 | 2.65 | 0.86 |
| Si3 | 1 | 0.434 0.376 0.937 | 4 | 0.650 | +3.350 | 2.38 | 0.83 |
| Se1 | 1 | 0.846 0.672 0.351 | 6 | 3.545 | +2.455 | 13.27 | 1.47 |
| Se2 | 1 | 0.276 0.287 0.429 | 6 | 3.552 | +2.448 | 11.28 | 1.39 |
| Se3 | 1 | 0.788 0.218 0.734 | 6 | 3.548 | +2.452 | 12.17 | 1.43 |
| F1 | 1 | 0.269 0.201 0.562 | 7 | 7.596 | -0.596 | 14.64 | 1.52 |
| F2 | 1 | 0.774 0.840 0.447 | 7 | 7.599 | -0.599 | 20.65 | 1.70 |
| F3 | 1 | 0.738 0.122 0.105 | 7 | 7.774 | -0.774 | 15.89 | 1.56 |
| F4 | 1 | 0.866 0.467 0.234 | 7 | 7.702 | -0.702 | 14.51 | 1.51 |
| F5 | 1 | 0.976 0.101 0.695 | 7 | 7.551 | -0.551 | 16.68 | 1.59 |
| F6 | 1 | 0.111 0.549 0.723 | 7 | 7.835 | -0.835 | 17.91 | 1.62 |
| F7 | 1 | 0.647 0.698 0.241 | 7 | 7.559 | -0.559 | 16.03 | 1.56 |
| F8 | 1 | 0.063 0.859 0.225 | 7 | 7.830 | -0.830 | 15.58 | 1.55 |
| F9 | 1 | 0.391 0.884 0.134 | 7 | 7.822 | -0.822 | 14.49 | 1.51 |
| F10 | 1 | 0.168 0.823 0.945 | 7 | 7.828 | -0.828 | 15.28 | 1.54 |
| F11 | 1 | 0.401 0.377 0.080 | 7 | 7.832 | -0.832 | 13.31 | 1.47 |
| F12 | 1 | 0.459 0.366 0.795 | 7 | 7.828 | -0.828 | 14.87 | 1.53 |
| F13 | 1 | 0.105 0.524 0.514 | 7 | 7.820 | -0.820 | 14.42 | 1.51 |
| F14 | 1 | 0.757 0.294 0.598 | 7 | 7.592 | -0.592 | 16.39 | 1.58 |
| F15 | 1 | 0.008 0.183 0.382 | 7 | 7.561 | -0.561 | 16.89 | 1.59 |
| F16 | 1 | 0.570 0.050 0.676 | 7 | 7.554 | -0.554 | 14.72 | 1.52 |
| F17 | 1 | 0.680 0.515 0.406 | 7 | 7.585 | -0.585 | 15.74 | 1.55 |
| F18 | 1 | 0.384 0.114 0.370 | 7 | 7.569 | -0.569 | 19.47 | 1.67 |
| F19 | 1 | 0.236 0.355 0.267 | 7 | 7.705 | -0.705 | 15.38 | 1.54 |
| F20 | 1 | 0.473 0.595 0.610 | 7 | 7.835 | -0.835 | 19.30 | 1.66 |
| F21 | 1 | 0.419 0.787 0.772 | 7 | 7.832 | -0.832 | 14.52 | 1.51 |
| F22 | 1 | 0.184 0.827 0.600 | 7 | 7.831 | -0.831 | 19.03 | 1.66 |
| F23 | 1 | 0.459 0.600 0.956 | 7 | 7.846 | -0.846 | 12.91 | 1.46 |
| F24 | 1 | 0.150 0.346 0.905 | 7 | 7.835 | -0.835 | 12.61 | 1.44 |
| F25 | 1 | 0.713 0.400 0.980 | 7 | 7.844 | -0.844 | 13.19 | 1.47 |
| F26 | 1 | 0.404 0.146 0.919 | 7 | 7.845 | -0.845 | 13.42 | 1.47 |
| F27 | 1 | 0.799 0.080 0.881 | 7 | 7.738 | -0.738 | 14.54 | 1.51 |
| F28 | 1 | 0.843 0.797 0.026 | 7 | 7.834 | -0.834 | 14.18 | 1.50 |
| F29 | 1 | 0.129 0.063 0.087 | 7 | 7.847 | -0.847 | 12.61 | 1.44 |
| F30 | 1 | 0.108 0.618 0.082 | 7 | 7.846 | -0.846 | 13.40 | 1.47 |

For an error bar the charges were found again in r²SCAN with lighter settings: 500 eV, a 2×2×1 mesh, a grid of 90×108×160 points and no rVV10.

```
* Integrated atomic properties
# Integrable properties 1 to 4
# Id   cp   ncp   Name  Z   mult     Volume            Pop             Lap          electrons
  1    1    1      F    9   --   9.92052240E+01  9.61392772E+00  7.73312699E-03  7.59739084E+00
  2    2    2      F    9   --   1.37434951E+02  9.53708284E+00 -1.35909565E-01  7.59712256E+00
  3    3    3      F    9   --   1.07484394E+02  9.75579611E+00  9.22973138E-02  7.77564775E+00
  4    4    4      F    9   --   9.75285908E+01  9.63718467E+00 -3.19767951E-03  7.70238444E+00
  5    5    5      F    9   --   1.12194776E+02  9.66528938E+00 -9.02017344E-02  7.55057343E+00
  6    6    6      F    9   --   1.19473134E+02  9.82103689E+00 -1.03910091E-01  7.83228664E+00
  7    7    7      F    9   --   1.08582515E+02  9.50103893E+00  1.29539275E-01  7.56003680E+00
  8    8    8      F    9   --   1.04441412E+02  9.90407476E+00  8.94144053E-02  7.83112553E+00
  9    9    9      F    9   --   9.79129963E+01  9.77012084E+00  2.33799584E-01  7.82461644E+00
  10   10   10     F    9   --   1.02532940E+02  9.92456139E+00  8.37523828E-01  7.83061443E+00
  11   11   11     F    9   --   8.99026732E+01  9.90595267E+00  6.81597135E-01  7.83337276E+00
  12   12   12     F    9   --   1.00557050E+02  9.77250836E+00  3.97222440E-01  7.82902308E+00
  13   13   13     F    9   --   9.69362601E+01  9.75652152E+00 -1.90457356E-01  7.81939983E+00
  14   14   14     F    9   --   1.11024690E+02  9.58782737E+00  2.05539648E-01  7.59254440E+00
  15   15   15     F    9   --   1.14169696E+02  9.61898552E+00 -2.70934521E-01  7.56150550E+00
  16   16   16     F    9   --   9.87877271E+01  9.51866270E+00 -1.16328394E-01  7.55283112E+00
  17   17   17     F    9   --   1.06927754E+02  9.60509330E+00  3.73919658E-02  7.58418439E+00
  18   18   18     F    9   --   1.30758952E+02  9.51921800E+00  2.55308161E-01  7.56652882E+00
  19   19   19     F    9   --   1.02836804E+02  9.64317992E+00 -7.94665129E-01  7.70684970E+00
  20   20   20     F    9   --   1.29470663E+02  9.77143008E+00  9.26159659E-01  7.83254057E+00
  21   21   21     F    9   --   9.74695345E+01  9.81991535E+00 -1.60628304E-01  7.83270823E+00
  22   22   22     F    9   --   1.27568909E+02  9.81287047E+00  7.07363583E-01  7.82844051E+00
  23   23   23     F    9   --   8.65169678E+01  9.89045562E+00 -6.86317370E-01  7.84182701E+00
  24   24   24     F    9   --   8.52192484E+01  9.78272985E+00  8.53962973E-01  7.83659311E+00
  25   25   25     F    9   --   8.91366154E+01  9.88141483E+00  4.61095269E-01  7.84572507E+00
  26   26   26     F    9   --   9.00564628E+01  9.84646231E+00  4.55848779E-01  7.84167972E+00
  27   27   27     F    9   --   9.80422325E+01  9.79654134E+00 -2.16954559E-01  7.73970441E+00
  28   28   28     F    9   --   9.57536522E+01  1.00144227E+01 -1.66336001E-01  7.83604364E+00
  29   29   29     F    9   --   8.49247638E+01  9.86984681E+00 -5.96150982E-03  7.84349143E+00
  30   30   30     F    9   --   9.03836734E+01  9.84622998E+00  4.35698427E-01  7.84200170E+00
  31   31   31     Si   14  --   1.58320720E+01  1.05425161E+01 -1.66988354E+00  6.49620820E-01
  32   32   32     Si   14  --   1.80045115E+01  1.09702764E+01 -1.31323822E+00  6.86148908E-01
  33   33   33     Si   14  --   1.60554113E+01  1.06192540E+01 -1.74493320E+00  6.52149098E-01
  34   34   34     Se   34  --   8.96775344E+01  3.02572611E+01 -2.56979374E-02  3.54619180E+00
  35   35   35     Se   34  --   7.59349600E+01  3.21313500E+01  6.41637682E-01  3.55064669E+00
  36   36   36     Se   34  --   8.24415472E+01  2.99722613E+01  1.68292219E-02  3.54883745E+00
  37   37   37     Y    39  --   7.99511629E+01  3.52697693E+01  3.61815497E-01  8.54766433E+00
  38   38   38     Y    39  --   7.94255903E+01  3.52307817E+01 -4.90010789E-02  8.54813226E+00
  39    --   --    ??   --  --   3.24918577E-01  3.01884314E-04 -1.13109739E-02  3.01453516E-04
  40    --   --    ??   --  --   1.25833265E+00  3.34828456E-04 -4.00357603E-02  3.29018999E-04
  41    --   --    ??   --  --   4.15219877E-01  1.95524590E-04 -2.70547204E-02  1.94084366E-04
  42    --   --    ??   --  --   1.22133720E-01  5.92347196E-05  4.40704233E-03  5.86274852E-05
  43    --   --    ??   --  --   1.96525898E-01  6.72640203E-05 -2.44652110E-03  6.66599917E-05
  44    --   --    ??   --  --   1.42565844E+00  1.95363436E-04  1.03728910E-02  1.88845377E-04
  45    --   --    ??   --  --   1.19493269E+00  3.01433810E-04 -2.46302501E-02  2.94774849E-04
  46    --   --    ??   --  --   1.92356053E+00  2.47703584E-04 -2.76668050E-03  2.49775040E-04
  47    --   --    ??   --  --   6.62073553E-01  1.11608926E-04  1.49822456E-02  1.12348306E-04
  48    --   --    ??   --  --   1.39304918E-01  1.86194858E-05 -4.73905096E-03  1.78797343E-05
------------------------------------------------------------------------------------------------
  Sum                            3.57822071E+03  4.87385686E+02 -1.58641936E-12  2.61999999E+02
```

critic2 took 3.9 s, reading the grids included, with 16 threads (Intel(R) Xeon(R) Processor).

Then they were found with those settings in the hybrid HSE06.

```
       N       E                     dE             d eps       ncg     rms          rms(c)
DAV:   1    -0.254588697529E+03   -0.25459E+03   -0.27796E+00  1515   0.953E+00    0.332E+00
DAV:   2    -0.254614488742E+03   -0.25791E-01   -0.18638E-01  1710   0.200E+00    0.240E+00
DAV:   3    -0.254605936425E+03    0.85523E-02   -0.13904E-02  1875   0.592E-01    0.178E+00
DAV:   4    -0.254601766264E+03    0.41702E-02   -0.47065E-03  1380   0.337E-01    0.132E+00
DAV:   5    -0.254600005704E+03    0.17606E-02   -0.25209E-03  1200   0.225E-01    0.995E-01
DAV:   6    -0.254599220951E+03    0.78475E-03   -0.98163E-04   840   0.180E-01    0.749E-01
DAV:   7    -0.254598866755E+03    0.35420E-03   -0.78569E-04   780   0.164E-01    0.568E-01
DAV:   8    -0.254598715708E+03    0.15105E-03   -0.62850E-04   780   0.166E-01    0.432E-01
DAV:   9    -0.254598668954E+03    0.46753E-04   -0.51598E-04   810   0.132E-01    0.333E-01
DAV:  10    -0.254598659135E+03    0.98190E-05   -0.32411E-04   780   0.115E-01    0.257E-01
DAV:  11    -0.254598661639E+03   -0.25031E-05   -0.23035E-04   780   0.906E-02    0.201E-01
DAV:  12    -0.254598667285E+03   -0.56469E-05   -0.15785E-04   780   0.796E-02    0.156E-01
DAV:  13    -0.254598672502E+03   -0.52165E-05   -0.10923E-04   780   0.616E-02    0.122E-01
DAV:  14    -0.254598676253E+03   -0.37513E-05   -0.74242E-05   780   0.532E-02
   1 F= -.25459868E+03 E0= -.25459868E+03  d E =-.756116E-12
```

```
* Integrated atomic properties
# Integrable properties 1 to 4
# Id   cp   ncp   Name  Z   mult     Volume            Pop             Lap          electrons
  1    1    1      F    9   --   9.93409220E+01  9.62538800E+00 -5.32366659E-03  7.60918883E+00
  2    2    2      F    9   --   1.38033044E+02  9.54999663E+00 -1.12981593E-01  7.61056436E+00
  3    3    3      F    9   --   1.07708598E+02  9.76789739E+00  7.77504854E-02  7.78729059E+00
  4    4    4      F    9   --   9.76983321E+01  9.65279619E+00 -3.69109191E-03  7.71793216E+00
  5    5    5      F    9   --   1.12491277E+02  9.67389498E+00 -9.70521683E-02  7.55924219E+00
  6    6    6      F    9   --   1.19710644E+02  9.81995175E+00 -5.17162510E-02  7.83123625E+00
  7    7    7      F    9   --   1.08880234E+02  9.50909086E+00  1.25555178E-01  7.56800405E+00
  8    8    8      F    9   --   1.04482701E+02  9.90625869E+00  1.15886109E-01  7.83324954E+00
  9    9    9      F    9   --   9.77775196E+01  9.77147189E+00  2.39300284E-01  7.82552460E+00
  10   10   10     F    9   --   1.02652002E+02  9.92601908E+00  8.12990674E-01  7.83145534E+00
  11   11   11     F    9   --   8.98898475E+01  9.90643313E+00  7.22710203E-01  7.83345549E+00
  12   12   12     F    9   --   1.00636948E+02  9.77529948E+00  3.96028659E-01  7.83154947E+00
  13   13   13     F    9   --   9.70627097E+01  9.76376376E+00 -1.72875377E-01  7.82709899E+00
  14   14   14     F    9   --   1.11296413E+02  9.59956288E+00  1.97419447E-01  7.60462928E+00
  15   15   15     F    9   --   1.14440604E+02  9.62690446E+00 -2.48282010E-01  7.56986733E+00
  16   16   16     F    9   --   9.88357606E+01  9.52632703E+00 -1.14553467E-01  7.56057126E+00
  17   17   17     F    9   --   1.06963561E+02  9.61396520E+00  3.21549511E-02  7.59351386E+00
  18   18   18     F    9   --   1.31156755E+02  9.52864322E+00  2.17197292E-01  7.57638355E+00
  19   19   19     F    9   --   1.03110593E+02  9.65957978E+00 -7.03250123E-01  7.72335341E+00
  20   20   20     F    9   --   1.29675178E+02  9.77076260E+00  8.82025019E-01  7.83231531E+00
  21   21   21     F    9   --   9.73738631E+01  9.82129260E+00 -1.68260634E-01  7.83392080E+00
  22   22   22     F    9   --   1.27525660E+02  9.81163116E+00  7.48354760E-01  7.82764148E+00
  23   23   23     F    9   --   8.64160299E+01  9.89065330E+00 -7.15507516E-01  7.84151962E+00
  24   24   24     F    9   --   8.52291202E+01  9.78579620E+00  8.70668945E-01  7.83926351E+00
  25   25   25     F    9   --   8.91406537E+01  9.88260391E+00  4.37408884E-01  7.84646865E+00
  26   26   26     F    9   --   9.00633784E+01  9.84762126E+00  4.65430049E-01  7.84237771E+00
  27   27   27     F    9   --   9.83239611E+01  9.81323314E+00 -1.90479370E-01  7.75596402E+00
  28   28   28     F    9   --   9.57212477E+01  1.00153897E+01 -1.88711066E-01  7.83652241E+00
  29   29   29     F    9   --   8.48676421E+01  9.87046592E+00 -4.66820468E-02  7.84370362E+00
  30   30   30     F    9   --   9.03076273E+01  9.84679287E+00  4.35620088E-01  7.84213384E+00
  31   31   31     Si   14  --   1.59579084E+01  1.05576699E+01 -1.70926362E+00  6.64129832E-01
  32   32   32     Si   14  --   1.81097934E+01  1.09824162E+01 -1.32548568E+00  6.97879022E-01
  33   33   33     Si   14  --   1.61839637E+01  1.06343646E+01 -1.77283558E+00  6.66616765E-01
  34   34   34     Se   34  --   8.87219033E+01  3.02065490E+01 -7.95814258E-03  3.49686261E+00
  35   35   35     Se   34  --   7.49447392E+01  3.20798293E+01  5.67974948E-01  3.50054442E+00
  36   36   36     Se   34  --   8.14804475E+01  2.99219223E+01  1.05825144E-02  3.49941477E+00
  37   37   37     Y    39  --   7.94373248E+01  3.52405431E+01  4.07649303E-01  8.51828079E+00
  38   38   38     Y    39  --   7.89618191E+01  3.52011826E+01 -5.67989345E-02  8.51858291E+00
  39    --   --    ??   --  --   3.28431147E-01  2.89927689E-04 -6.34828834E-03  2.91397493E-04
  40    --   --    ??   --  --   1.25314152E+00  3.19636170E-04 -3.71588273E-02  3.22363727E-04
  41    --   --    ??   --  --   4.17639209E-01  1.83342566E-04 -2.66609386E-02  1.84815473E-04
  42    --   --    ??   --  --   1.20015323E-01  5.69274635E-05  5.13928568E-03  5.71431313E-05
  43    --   --    ??   --  --   1.98036331E-01  6.42443539E-05 -2.47266485E-03  6.45704269E-05
  44    --   --    ??   --  --   1.44762789E+00  1.84349241E-04  1.15159708E-02  1.89224918E-04
  45    --   --    ??   --  --   1.21765898E+00  2.92333282E-04 -2.65523265E-02  2.95389859E-04
  46    --   --    ??   --  --   1.95964336E+00  2.33262492E-04 -3.14427819E-03  2.35424544E-04
  47    --   --    ??   --  --   6.67793906E-01  1.05255874E-04  1.46826225E-02  1.05656617E-04
------------------------------------------------------------------------------------------------
  Sum                            3.57822071E+03  4.87385693E+02 -1.60010893E-13  2.61999999E+02
```

The error bar is the root of the sum of the squares of the two changes in each element's mean. It covers the settings and the choice between these two functionals, and not the choice of how to divide space.

| Element | First run (e) | Lighter settings (e) | HSE06 (e) | ± |
| --- | --- | --- | --- | --- |
| Y | +2.450 | +2.452 | +2.482 | 0.030 |
| Si | +3.341 | +3.337 | +3.324 | 0.014 |
| Se | +2.452 | +2.451 | +2.501 | 0.050 |
| F | -0.743 | -0.742 | -0.748 | 0.006 |

Hirshfeld's rule divides space otherwise. It shares the density at each point among the atoms in proportion to their free, neutral densities, and usually gives smaller charges. Here it was applied to the smooth valence density of the first run.

```
* Integrated atomic properties
# Integrable properties 1 to 4
# Id   cp   ncp   Name  Z   mult     Volume            Pop             Lap          electrons
  1    1    1      F    9   --   7.95671639E+01  9.24957033E+00 -1.62314670E+00  7.13851637E+00
  2    2    2      F    9   --   1.07524017E+02  9.16105672E+00 -1.56613351E+00  7.15543968E+00
  3    3    3      F    9   --   7.01843510E+01  9.24728491E+00 -2.17975545E+00  7.26873702E+00
  4    4    4      F    9   --   6.83511423E+01  9.19583743E+00 -2.09247227E+00  7.20853299E+00
  5    5    5      F    9   --   8.81768473E+01  9.04309291E+00 -1.64990509E+00  7.06065314E+00
  6    6    6      F    9   --   7.85112040E+01  9.24285330E+00 -2.18260136E+00  7.16912874E+00
  7    7    7      F    9   --   8.14993385E+01  9.05593891E+00 -1.76599231E+00  7.05860213E+00
  8    8    8      F    9   --   7.18812646E+01  9.23726961E+00 -2.24662013E+00  7.19539801E+00
  9    9    9      F    9   --   6.83813491E+01  9.15344348E+00 -2.44663810E+00  7.15769355E+00
  10   10   10     F    9   --   6.84394678E+01  9.14974249E+00 -2.46471092E+00  7.16244177E+00
  11   11   11     F    9   --   6.37239548E+01  9.15091492E+00 -2.43653002E+00  7.16162762E+00
  12   12   12     F    9   --   7.00068491E+01  9.19836838E+00 -2.18345584E+00  7.20021315E+00
  13   13   13     F    9   --   6.70578869E+01  9.17757462E+00 -2.27173957E+00  7.20586252E+00
  14   14   14     F    9   --   8.78208867E+01  9.14680797E+00 -1.63462510E+00  7.13092335E+00
  15   15   15     F    9   --   9.17741997E+01  9.08739244E+00 -1.69089438E+00  7.07819386E+00
  16   16   16     F    9   --   7.87601709E+01  9.06478885E+00 -1.74103759E+00  7.05655988E+00
  17   17   17     F    9   --   8.23405369E+01  9.11106141E+00 -1.74498817E+00  7.09503508E+00
  18   18   18     F    9   --   1.02822857E+02  9.08805157E+00 -1.65843338E+00  7.08511412E+00
  19   19   19     F    9   --   7.04968636E+01  9.21043757E+00 -2.06862824E+00  7.22251326E+00
  20   20   20     F    9   --   8.77351603E+01  9.22263420E+00 -2.10609475E+00  7.18396827E+00
  21   21   21     F    9   --   6.24467075E+01  9.17869836E+00 -2.55483594E+00  7.16725567E+00
  22   22   22     F    9   --   8.52070073E+01  9.25861493E+00 -2.06107313E+00  7.18090443E+00
  23   23   23     F    9   --   5.82215237E+01  9.12426838E+00 -2.58148266E+00  7.15686983E+00
  24   24   24     F    9   --   5.92851218E+01  9.23575120E+00 -2.52422894E+00  7.17214605E+00
  25   25   25     F    9   --   5.93770820E+01  9.19488416E+00 -2.60322873E+00  7.16157291E+00
  26   26   26     F    9   --   6.03018972E+01  9.14461156E+00 -2.58893537E+00  7.16110673E+00
  27   27   27     F    9   --   6.44358433E+01  9.20632399E+00 -2.22409902E+00  7.21891356E+00
  28   28   28     F    9   --   6.07051772E+01  9.24408938E+00 -2.62632356E+00  7.14642728E+00
  29   29   29     F    9   --   5.68725051E+01  9.19060506E+00 -2.66277032E+00  7.14725706E+00
  30   30   30     F    9   --   5.90834610E+01  9.17836433E+00 -2.61719075E+00  7.15429717E+00
  31   31   31     Si   14  --   1.21645406E+02  1.33785239E+01  9.83907614E+00  3.57489258E+00
  32   32   32     Si   14  --   1.75902439E+02  1.33569992E+01  9.34798947E+00  3.53913492E+00
  33   33   33     Si   14  --   1.12364464E+02  1.40620406E+01  9.84373328E+00  3.58155151E+00
  34   34   34     Se   34  --   1.78247310E+02  3.18547835E+01  6.36128979E+00  5.30007587E+00
  35   35   35     Se   34  --   1.60882723E+02  3.20277821E+01  6.48520278E+00  5.32741636E+00
  36   36   36     Se   34  --   1.60586276E+02  3.41627014E+01  6.21629090E+00  5.27683916E+00
  37   37   37     Y    39  --   2.37355558E+02  3.70439716E+01  8.27401098E+00  1.03483415E+01
  38   38   38     Y    39  --   2.20244700E+02  3.68596399E+01  8.43097796E+00  1.03898423E+01
------------------------------------------------------------------------------------------------
  Sum                            3.57822071E+03  4.87896776E+02  6.09823303E-11  2.61999999E+02
```

critic2 took 13.4 s, reading the grids included, with 16 threads (AMD EPYC).

| Element | Valence | Mean N | Hirshfeld charge (e) | Bader charge (e) |
| --- | --- | --- | --- | --- |
| Y | 11 | 10.369 | +0.631 | +2.450 |
| Si | 4 | 3.565 | +0.435 | +3.341 |
| Se | 6 | 5.301 | +0.699 | +2.452 |
| F | 7 | 7.155 | -0.155 | -0.743 |

The nominal charges are oxidation states that were assumed with the composition, and not calculated, so they need not be this structure's. Against them the mean Bader charges are Y +2.45 for +3 (82%), Si +3.34 for +4 (84%), Se +2.45 for +4 (61%) and F -0.74 for -1 (74%).

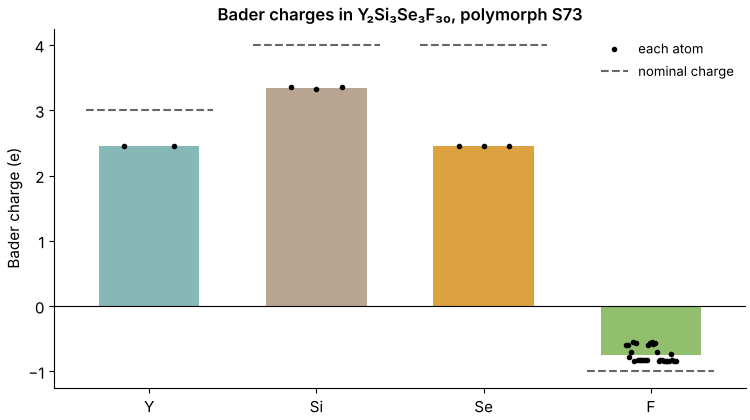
The Bader charge of each atom (dots) and each element's mean (bars), with the assumed nominal charges (dashed).

Neighbours are pairs with no third atom in the sphere that they span, and within 1.2 times either atom's nearest distance, with each distance scaled by the two covalent radii. A contact with under a fifth of the density of the densest one between the same elements is left out, as is one whose line dips twice. Along each pair's straight line the density of all electrons was interpolated, and its least value found. That lies close to the bond critical point of an unbent bond. It is low where closed shells touch, and higher where electrons are shared. Its place divides the distance into two radii.

| Pair | Distance (Å) | In the cell | Least density (e/Å³) | First radius (Å) | Second radius (Å) |
| --- | --- | --- | --- | --- | --- |
| Se3–F16 | 1.683 | 1 | 1.380 | 0.81 | 0.88 |
| Se3–F5 | 1.685 | 1 | 1.373 | 0.81 | 0.88 |
| Se1–F7 | 1.690 | 1 | 1.360 | 0.81 | 0.88 |
| Se2–F15 | 1.699 | 1 | 1.333 | 0.82 | 0.88 |
| Se2–F18 | 1.702 | 1 | 1.319 | 0.82 | 0.89 |
| Se1–F17 | 1.706 | 1 | 1.304 | 0.82 | 0.89 |
| Se2–F1 | 1.736 | 1 | 1.224 | 0.83 | 0.90 |
| Se3–F14 | 1.736 | 1 | 1.225 | 0.83 | 0.90 |
| Se1–F2 | 1.749 | 1 | 1.192 | 0.84 | 0.91 |
| Se1–F4 | 1.960 | 1 | 0.735 | 0.98 | 0.98 |
| Se2–F19 | 1.990 | 1 | 0.688 | 0.99 | 0.99 |
| Si2–F22 | 1.590 | 1 | 1.070 | 0.67 | 0.92 |
| Si2–F6 | 1.593 | 1 | 1.054 | 0.67 | 0.92 |
| Si2–F20 | 1.599 | 1 | 1.040 | 0.67 | 0.93 |
| Si1–F8 | 1.650 | 1 | 0.898 | 0.69 | 0.96 |
| Si3–F12 | 1.651 | 1 | 0.903 | 0.69 | 0.96 |
| Si3–F11 | 1.676 | 1 | 0.841 | 0.69 | 0.99 |
| Si3–F23 | 1.689 | 1 | 0.782 | 0.69 | 1.00 |
| Si1–F28 | 1.693 | 1 | 0.772 | 0.69 | 1.00 |
| Si1–F30 | 1.694 | 1 | 0.767 | 0.69 | 1.00 |
| Si1–F9 | 1.695 | 1 | 0.789 | 0.69 | 1.00 |
| Si1–F29 | 1.700 | 1 | 0.755 | 0.70 | 1.00 |
| Si1–F10 | 1.705 | 1 | 0.773 | 0.70 | 1.01 |
| Si3–F25 | 1.712 | 1 | 0.736 | 0.70 | 1.01 |
| Si2–F21 | 1.720 | 1 | 0.709 | 0.71 | 1.01 |
| Si2–F13 | 1.721 | 1 | 0.730 | 0.71 | 1.02 |
| Si3–F26 | 1.722 | 1 | 0.716 | 0.71 | 1.02 |
| Si3–F24 | 1.734 | 1 | 0.704 | 0.71 | 1.02 |
| Y2–F3 | 2.159 | 1 | 0.487 | 1.14 | 1.01 |
| Y1–F3 | 2.170 | 1 | 0.472 | 1.15 | 1.02 |
| Y2–F19 | 2.225 | 1 | 0.395 | 1.18 | 1.05 |
| Y1–F21 | 2.239 | 1 | 0.368 | 1.19 | 1.05 |
| Y1–F28 | 2.245 | 1 | 0.363 | 1.19 | 1.06 |
| Y2–F29 | 2.250 | 1 | 0.355 | 1.19 | 1.06 |
| Y2–F30 | 2.257 | 1 | 0.347 | 1.20 | 1.06 |
| Y1–F26 | 2.264 | 1 | 0.348 | 1.20 | 1.06 |
| Y2–F4 | 2.269 | 1 | 0.345 | 1.20 | 1.07 |
| Y1–F9 | 2.298 | 1 | 0.337 | 1.19 | 1.10 |
| Y1–F10 | 2.305 | 1 | 0.333 | 1.20 | 1.11 |
| Y1–F27 | 2.314 | 1 | 0.320 | 1.20 | 1.11 |
| Y1–F23 | 2.318 | 1 | 0.294 | 1.23 | 1.09 |
| Y2–F25 | 2.318 | 1 | 0.301 | 1.23 | 1.09 |
| Y2–F24 | 2.416 | 1 | 0.247 | 1.26 | 1.16 |
| Y2–F11 | 2.419 | 1 | 0.246 | 1.26 | 1.16 |

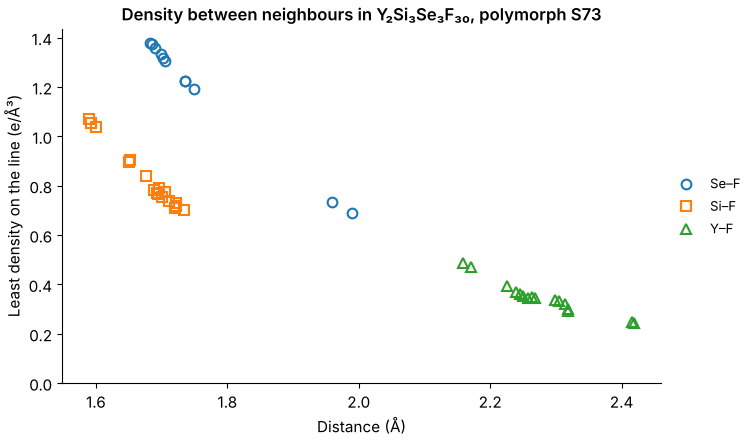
The least electron density on the straight line between each pair of neighbours, against their distance.

This is the density in e/Å³ along the densest contact of each pair of elements, against the share of the way from the first atom to the second.

| Share | Se–F, 1.68 Å | Si–F, 1.59 Å | Y–F, 2.16 Å |
| --- | --- | --- | --- |
| 0.15 | 78 | 37.1 | 32 |
| 0.20 | 34.2 | 15.7 | 8.38 |
| 0.25 | 13.2 | 6.33 | 4.4 |
| 0.30 | 5.28 | 2.7 | 2.88 |
| 0.35 | 2.57 | 1.44 | 1.8 |
| 0.40 | 1.67 | 1.09 | 1.08 |
| 0.45 | 1.41 | 1.11 | 0.677 |
| 0.50 | 1.4 | 1.31 | 0.506 |
| 0.55 | 1.57 | 1.67 | 0.503 |
| 0.60 | 1.94 | 2.22 | 0.654 |
| 0.65 | 2.56 | 3.05 | 1.01 |
| 0.70 | 3.57 | 4.29 | 1.7 |
| 0.75 | 5.11 | 6.07 | 2.94 |
| 0.80 | 7.26 | 8.43 | 5.13 |
| 0.85 | 10 | 11.6 | 8.58 |

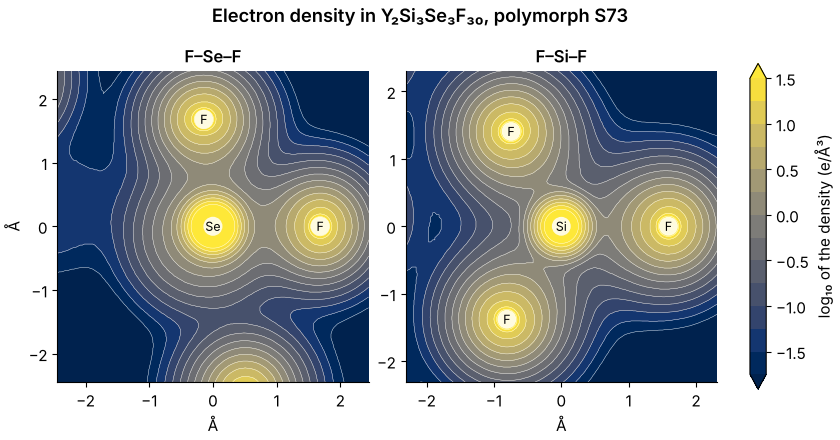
The density of all electrons in planes through F–Se–F and F–Si–F, with contours a quarter of a decade apart. Atoms within 0.35 Å of a plane are labelled.

The electron localisation function, ELF, is near 1 where electrons pair, 0.5 in a uniform gas, and near 0 between closed shells. It was found from the smooth valence orbitals on a grid of 40×48×70 points, so it is only qualitative near a nucleus, and means nothing inside the cores. These are its values along the same lines.

| Share | Se–F | Si–F | Y–F |
| --- | --- | --- | --- |
| 0.25 | 0.63 | 0.29 | 0.70 |
| 0.30 | 0.65 | 0.47 | 0.69 |
| 0.35 | 0.67 | 0.63 | 0.62 |
| 0.40 | 0.69 | 0.72 | 0.46 |
| 0.45 | 0.70 | 0.78 | 0.26 |
| 0.50 | 0.71 | 0.81 | 0.15 |
| 0.55 | 0.73 | 0.83 | 0.18 |
| 0.60 | 0.76 | 0.83 | 0.39 |
| 0.65 | 0.77 | 0.82 | 0.67 |
| 0.70 | 0.75 | 0.79 | 0.81 |
| 0.75 | 0.70 | 0.74 | 0.83 |

| Pair | Mean ELF where the density is least |
| --- | --- |
| Se–F | 0.63 |
| Si–F | 0.70 |
| Y–F | 0.09 |

Only the outer shell of Si counts in this ELF, which raises it beside that element even where a bond is ionic. A high value there doesn't show covalent bonding.

Its maxima above 0.6 that lie over 0.45 Å from every nucleus mark bonding pairs, lone pairs, or the closed outer shell of an anion or a cation. One this close to a heavy atom can lie inside its core. In a void with almost no density the function is unreliable. Those over 0.5 Å beyond the nearest atom's covalent radius aren't listed. This is the highest beside each site.

| Nearest site | ELF | Fractional position | Distance (Å) | Next nearest | Its distance (Å) |
| --- | --- | --- | --- | --- | --- |
| Se1 | 0.99 | 0.975 0.688 0.371 | 0.79 | F2 | 2.08 |
| Se3 | 0.99 | 0.800 0.292 0.786 | 0.74 | F27 | 2.08 |
| Se2 | 0.99 | 0.350 0.375 0.443 | 0.73 | F19 | 2.00 |
| F15 | 0.87 | 0.975 0.208 0.343 | 0.54 | Se2 | 1.94 |
| F16 | 0.87 | 0.550 0.021 0.714 | 0.54 | Se3 | 1.89 |
| F7 | 0.87 | 0.650 0.646 0.200 | 0.59 | Se1 | 1.92 |
| F5 | 0.87 | 0.000 0.062 0.729 | 0.54 | Se3 | 1.94 |
| F18 | 0.87 | 0.400 0.125 0.329 | 0.52 | Se2 | 1.93 |
| F17 | 0.87 | 0.725 0.458 0.400 | 0.57 | Se1 | 1.88 |
| F14 | 0.86 | 0.825 0.354 0.600 | 0.57 | Se3 | 2.00 |
| F20 | 0.86 | 0.550 0.625 0.643 | 0.56 | Si2 | 1.89 |
| F1 | 0.86 | 0.200 0.146 0.557 | 0.54 | Se2 | 2.00 |
| F2 | 0.86 | 0.850 0.875 0.471 | 0.52 | Se1 | 1.93 |
| F22 | 0.86 | 0.200 0.896 0.629 | 0.57 | Si2 | 1.97 |
| F9 | 0.86 | 0.425 0.938 0.171 | 0.54 | Si1 | 2.00 |
| F6 | 0.86 | 0.150 0.562 0.771 | 0.56 | Si2 | 1.88 |
| F11 | 0.86 | 0.475 0.375 0.114 | 0.56 | Si3 | 2.00 |
| F10 | 0.86 | 0.100 0.833 0.914 | 0.54 | Si1 | 1.95 |
| F13 | 0.86 | 0.025 0.479 0.514 | 0.56 | Si2 | 2.06 |
| F12 | 0.86 | 0.425 0.417 0.771 | 0.56 | Si3 | 1.96 |
| F28 | 0.86 | 0.825 0.729 0.000 | 0.55 | Si1 | 1.92 |
| F8 | 0.86 | 0.100 0.917 0.257 | 0.53 | Si1 | 1.98 |
| F4 | 0.86 | 0.775 0.438 0.214 | 0.57 | Se1 | 2.15 |
| F26 | 0.86 | 0.325 0.125 0.886 | 0.56 | Si3 | 1.91 |
| F25 | 0.86 | 0.750 0.458 0.957 | 0.58 | Si3 | 1.94 |
| F19 | 0.86 | 0.300 0.417 0.271 | 0.55 | Se2 | 2.19 |
| F24 | 0.86 | 0.100 0.333 0.857 | 0.58 | Si3 | 2.10 |
| F30 | 0.85 | 0.175 0.604 0.057 | 0.57 | Si1 | 1.92 |
| F21 | 0.85 | 0.475 0.833 0.757 | 0.52 | Si2 | 1.92 |
| F29 | 0.85 | 0.200 0.083 0.071 | 0.51 | Si1 | 1.90 |
| F27 | 0.85 | 0.825 0.021 0.857 | 0.56 | Se3 | 2.22 |
| F23 | 0.85 | 0.400 0.625 0.986 | 0.58 | Si3 | 1.98 |
| F3 | 0.85 | 0.700 0.146 0.143 | 0.55 | Y2 | 2.40 |
| Y2 | 0.77 | 0.975 0.271 0.029 | 0.74 | F24 | 2.00 |
| Y1 | 0.76 | 0.575 0.875 0.014 | 0.66 | F28 | 1.88 |

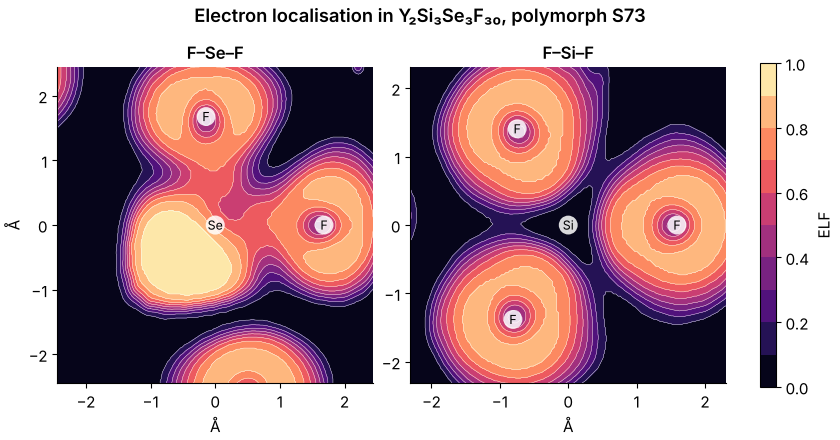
The electron localisation function of the valence electrons in planes through F–Se–F and F–Si–F. Atoms within 0.35 Å of a plane are labelled, and values inside their cores mean nothing. Any specks or ragged edges where the density is low are numerical noise.

VASP averages an electron's electrostatic energy in the smooth density over a small sphere round each nucleus. Between atoms of one element, a lower energy tends to bind the core electrons more tightly. It isn't a core level, which also feels exchange and correlation, and the true shape of the atom's own shells inside its sphere. So calculated core levels can split by more or less. These are VASP's values in eV, with the atoms in order of atomic number.

```
 average (electrostatic) potential at core
       1-122.0395       2-121.9381       3-120.4479       4-121.2297       5-123.1074
       6-121.5137       7-122.9234       8-121.1792       9-121.5640      10-121.4470
      11-121.2380      12-121.0410      13-121.4246      14-122.4582      15-122.8649
      16-123.1595      17-122.9892      18-122.7594      19-121.1712      20-121.5157
      21-121.6809      22-121.4037      23-121.5142      24-121.6418      25-121.6753
      26-121.6278      27-121.1798      28-121.9289      29-121.7246      30-121.7689
      31 -92.1639      32 -91.9248      33 -92.0891      34 -65.8813      35 -65.7459
      36 -66.1294      37 -42.9579      38 -42.9698
```

| Site | Energy at the core (eV) | Below the element's mean (eV) | Madelung potential of the Bader charges (V) | Of the nominal charges (V) |
| --- | --- | --- | --- | --- |
| Y1 | -42.958 | -0.01 | -21.13 | -26.19 |
| Y2 | -42.970 | +0.01 | -21.05 | -26.04 |
| Si1 | -92.164 | +0.10 | -34.57 | -41.60 |
| Si2 | -91.925 | -0.13 | -33.91 | -40.59 |
| Si3 | -92.089 | +0.03 | -33.96 | -40.19 |
| Se1 | -65.881 | -0.04 | -23.66 | -37.77 |
| Se2 | -65.746 | -0.17 | -23.86 | -38.41 |
| Se3 | -66.129 | +0.21 | -23.10 | -37.03 |
| F1 | -122.040 | +0.23 | +6.37 | +11.21 |
| F2 | -121.938 | +0.13 | +6.13 | +10.66 |
| F3 | -120.448 | -1.36 | +9.39 | +11.19 |
| F4 | -121.230 | -0.58 | +9.15 | +13.52 |
| F5 | -123.107 | +1.30 | +6.33 | +11.84 |
| F6 | -121.514 | -0.29 | +13.76 | +17.16 |
| F7 | -122.923 | +1.12 | +6.72 | +12.33 |
| F8 | -121.179 | -0.63 | +12.91 | +15.51 |
| F9 | -121.564 | -0.24 | +12.48 | +14.17 |
| F10 | -121.447 | -0.36 | +13.38 | +16.00 |
| F11 | -121.238 | -0.57 | +12.93 | +15.19 |
| F12 | -121.041 | -0.76 | +13.55 | +17.11 |
| F13 | -121.425 | -0.38 | +13.87 | +18.20 |
| F14 | -122.458 | +0.65 | +7.02 | +12.49 |
| F15 | -122.865 | +1.06 | +6.24 | +11.42 |
| F16 | -123.159 | +1.35 | +6.80 | +12.31 |
| F17 | -122.989 | +1.18 | +7.76 | +13.98 |
| F18 | -122.759 | +0.95 | +6.09 | +11.00 |
| F19 | -121.171 | -0.63 | +8.96 | +13.08 |
| F20 | -121.516 | -0.29 | +13.64 | +16.84 |
| F21 | -121.681 | -0.12 | +13.28 | +15.78 |
| F22 | -121.404 | -0.40 | +12.20 | +14.15 |
| F23 | -121.514 | -0.29 | +14.00 | +16.77 |
| F24 | -121.642 | -0.16 | +14.29 | +18.01 |
| F25 | -121.675 | -0.13 | +14.75 | +18.15 |
| F26 | -121.628 | -0.18 | +14.14 | +16.85 |
| F27 | -121.180 | -0.63 | +10.32 | +14.53 |
| F28 | -121.929 | +0.12 | +14.07 | +16.65 |
| F29 | -121.725 | -0.08 | +14.00 | +16.11 |
| F30 | -121.769 | -0.04 | +14.32 | +17.04 |

The Madelung potentials are Ewald sums over point charges at the other nuclei. A higher one binds electrons more tightly, but it leaves out the atom's own charge and the shapes of its neighbours, so it need not follow small shifts. Their energy, E = ½ Σ qV, is -11.50 eV per atom with the Bader charges and -20.24 with the nominal ones.

## Thermal expansion and heat capacity of polymorph S73

The phonons here are calculated in the learned interatomic potential that was used for the structure search.

A harmonic crystal doesn't expand. A real one does because its frequencies change with strain, so that straining it can lower the phonons' free energy at the cost of some elastic energy. Two routes are taken. The first expands to first order about the static structure, which gives every direction. The second finds the least of the free energy over several volumes, which also gives the bulk modulus against temperature, but it keeps the static shape of the cell at each volume. Neither includes the change of frequency that the phonons' own amplitudes bring.

### Polymorph S73

The structure (P1, 38 atoms) was taken from DFT and relaxed again in the learned potential, since phonons need a structure at rest in the forces that are used. Its volume went from 13.954 to 14.128 Å³ per atom, a change of 1.3%, and the furthest that an atom moved within the cell was 0.125 Å. The conventional cell is then a = 6.289, b = 7.683 and c = 11.583 Å, with α = 97.5°, β = 99.0° and γ = 100.2°.

The force constants come from moving each of the 38 atoms of the primitive cell by ±0.02 Å along three axes, in a supercell of 2888 atoms. On a mesh of 10×8×6 wave vectors, which avoids Γ, the frequencies reach 29.67 THz and average 10.52 THz. As interpolated, the lowest is imaginary, at 0.30i THz, and the 0.03% of the modes that are imaginary or under 0.1 THz are left out of every sum.

The softest interpolated modes were calculated again in supercells that hold their wave vectors, which are given in the conventional cell's reciprocal axes.

| q | Atoms in the supercell | Lowest mode as interpolated (THz) | Calculated directly (THz) |
| --- | --- | --- | --- |
| (0, 0, 1/3) | 114 | 0.37i | 0.33 |
| (0, 0, 1/2) | 76 | 0.40i | 0.41 |

The mesh's modes are spread as follows, per atom of the crystal. Each mode is divided among the elements by their shares of its kinetic energy.

| Frequency (THz) | All | F | Si | Se | Y |
| --- | --- | --- | --- | --- | --- |
| 0.00 to 0.99 | 0.0672 | 0.0437 | 0.0030 | 0.0163 | 0.0042 |
| 0.99 to 1.98 | 0.2022 | 0.1390 | 0.0070 | 0.0457 | 0.0105 |
| 1.98 to 2.97 | 0.2323 | 0.1795 | 0.0097 | 0.0323 | 0.0109 |
| 2.97 to 3.96 | 0.2071 | 0.1633 | 0.0098 | 0.0211 | 0.0130 |
| 3.96 to 4.94 | 0.1927 | 0.1537 | 0.0083 | 0.0162 | 0.0144 |
| 4.94 to 5.93 | 0.1348 | 0.1025 | 0.0051 | 0.0047 | 0.0225 |
| 5.93 to 6.92 | 0.1541 | 0.1077 | 0.0035 | 0.0054 | 0.0374 |
| 6.92 to 7.91 | 0.0982 | 0.0745 | 0.0014 | 0.0053 | 0.0170 |
| 7.91 to 8.90 | 0.1572 | 0.1448 | 0.0011 | 0.0045 | 0.0069 |
| 8.90 to 9.89 | 0.0797 | 0.0671 | 0.0006 | 0.0025 | 0.0096 |
| 9.89 to 10.88 | 0.1781 | 0.1551 | 0.0008 | 0.0198 | 0.0024 |
| 10.88 to 11.87 | 0.0851 | 0.0714 | 0.0008 | 0.0118 | 0.0012 |
| 11.87 to 12.86 | 0.2374 | 0.2263 | 0.0047 | 0.0045 | 0.0019 |
| 12.86 to 13.85 | 0.1022 | 0.0912 | 0.0091 | 0.0007 | 0.0012 |
| 13.85 to 14.83 | 0.1078 | 0.0933 | 0.0133 | 0.0004 | 0.0008 |
| 14.83 to 15.82 | 0.1185 | 0.0996 | 0.0172 | 0.0001 | 0.0016 |
| 15.82 to 16.81 | 0.0854 | 0.0762 | 0.0079 | 0.0001 | 0.0012 |
| 16.81 to 17.80 | 0.0066 | 0.0061 | 0.0004 | 0.0000 | 0.0001 |
| 18.79 to 19.78 | 0.0535 | 0.0355 | 0.0135 | 0.0045 | 0.0001 |
| 19.78 to 20.77 | 0.0891 | 0.0660 | 0.0145 | 0.0085 | 0.0002 |
| 20.77 to 21.76 | 0.0712 | 0.0532 | 0.0163 | 0.0013 | 0.0003 |
| 21.76 to 22.75 | 0.0981 | 0.0744 | 0.0136 | 0.0100 | 0.0002 |
| 22.75 to 23.73 | 0.0996 | 0.0716 | 0.0129 | 0.0150 | 0.0001 |
| 23.73 to 24.72 | 0.0359 | 0.0261 | 0.0043 | 0.0054 | 0.0000 |
| 24.72 to 25.71 | 0.0459 | 0.0193 | 0.0259 | 0.0006 | 0.0001 |
| 25.71 to 26.70 | 0.0067 | 0.0027 | 0.0039 | 0.0001 | 0.0000 |
| 28.68 to 29.67 | 0.0526 | 0.0240 | 0.0285 | 0.0001 | 0.0000 |

#### Heat capacity and entropy

With x = hν/kT, a mode adds k·x²eˣ/(eˣ − 1)² to the heat capacity, k[x/(eˣ − 1) − ln(1 − e⁻ˣ)] to the entropy, and hν/2 + kT ln(1 − e⁻ˣ) to the free energy. These are averaged over the mesh, and given per atom. The mean square frequency is 163.86 THz², which corresponds to a Debye temperature of (h/k)·√(5⟨ν²⟩/3) = 793 K.

| T (K) | Free energy (meV) | Energy (meV) | Entropy (k) | Cv (k) | Cv (J/(g K)) |
| --- | --- | --- | --- | --- | --- |
| 0 | 65.24 | 65.24 | 0.0000 | 0.0000 | 0.0000 |
| 30 | 65.10 | 65.54 | 0.1691 | 0.3007 | 0.0889 |
| 40 | 64.91 | 65.86 | 0.2746 | 0.4379 | 0.1294 |
| 50 | 64.63 | 66.29 | 0.3863 | 0.5670 | 0.1676 |
| 75 | 63.49 | 67.83 | 0.6721 | 0.8548 | 0.2527 |
| 100 | 61.73 | 69.95 | 0.9533 | 1.1077 | 0.3274 |
| 125 | 59.38 | 72.58 | 1.2253 | 1.3339 | 0.3943 |
| 150 | 56.46 | 75.68 | 1.4866 | 1.5345 | 0.4535 |
| 200 | 48.99 | 83.03 | 1.9753 | 1.8640 | 0.5509 |
| 250 | 39.50 | 91.62 | 2.4192 | 2.1118 | 0.6242 |
| 300 | 28.20 | 101.14 | 2.8214 | 2.2965 | 0.6788 |
| 350 | 15.24 | 111.35 | 3.1863 | 2.4345 | 0.7196 |
| 400 | 0.79 | 122.07 | 3.5185 | 2.5385 | 0.7503 |
| 450 | −15.04 | 133.18 | 3.8223 | 2.6179 | 0.7738 |
| 500 | −32.11 | 144.60 | 4.1014 | 2.6794 | 0.7920 |
| 600 | −69.65 | 168.09 | 4.5982 | 2.7664 | 0.8177 |
| 700 | −111.17 | 192.19 | 5.0292 | 2.8230 | 0.8344 |
| 800 | −156.18 | 216.70 | 5.4088 | 2.8616 | 0.8458 |
| 900 | −204.28 | 241.48 | 5.7475 | 2.8889 | 0.8539 |
| 1000 | −255.14 | 266.46 | 6.0530 | 2.9090 | 0.8598 |

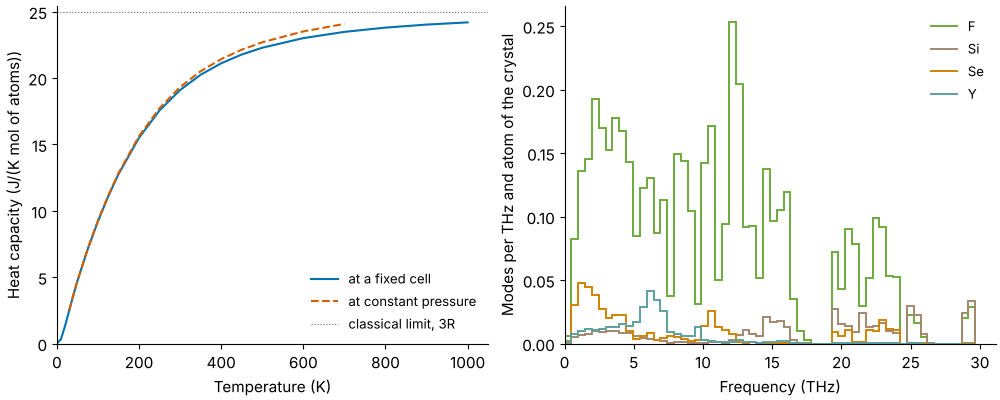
The lattice's heat capacity in S73 (left), and the density of the phonons from which it comes, divided among the elements by their shares of each mode's kinetic energy (right). The curve at constant pressure ends before the strain from warming passes 1.7% in the mean or 3% in one direction.

#### Stiffness

The cell was strained by ±0.6% in each of the six Voigt directions, with shears as engineering strains, and its atoms were relaxed each time. x, y and z are the Cartesian axes in which the conventional cell's unit vectors are a = (1.000, 0.000, 0.000), b = (−0.177, 0.984, 0.000), c = (−0.156, −0.161, 0.975). Stresses are in GPa, and positive in tension.

| Strain | xx | yy | zz | yz | xz | xy | Energy (meV/atom) | Largest shift (Å) |
| --- | --- | --- | --- | --- | --- | --- | --- | --- |
| +xx | 0.199 | 0.153 | 0.080 | −0.021 | 0.010 | 0.021 | 0.053 | 0.043 |
| −xx | −0.204 | −0.155 | −0.075 | 0.024 | −0.010 | −0.021 | 0.056 | 0.043 |
| +yy | 0.150 | 0.523 | 0.060 | 0.005 | −0.001 | −0.006 | 0.143 | 0.019 |
| −yy | −0.158 | −0.560 | −0.064 | −0.006 | 0.002 | 0.004 | 0.149 | 0.019 |
| +zz | 0.075 | 0.059 | 0.187 | −0.019 | −0.003 | 0.013 | 0.050 | 0.026 |
| −zz | −0.080 | −0.064 | −0.193 | 0.022 | 0.002 | −0.012 | 0.051 | 0.030 |
| +yz | −0.024 | 0.005 | −0.022 | 0.047 | 0.009 | −0.004 | 0.015 | 0.044 |
| −yz | 0.022 | −0.006 | 0.019 | −0.048 | −0.009 | 0.003 | 0.015 | 0.043 |
| +xz | 0.009 | −0.002 | −0.004 | 0.009 | 0.032 | −0.004 | 0.009 | 0.034 |
| −xz | −0.012 | 0.001 | 0.001 | −0.009 | −0.033 | 0.003 | 0.011 | 0.033 |
| +xy | 0.020 | −0.007 | 0.011 | −0.004 | −0.003 | 0.134 | 0.038 | 0.018 |
| −xy | −0.020 | 0.004 | −0.013 | 0.004 | 0.003 | −0.135 | 0.038 | 0.017 |

Each column of the stiffness is the difference between two such stresses over 0.012. So C₁₁ = (0.199 − (−0.204))/0.012 = 33.6 GPa. Making the matrix symmetric and giving it the relaxed structure's symmetry changes no entry by more than 0.1 GPa.

| C (GPa) | xx | yy | zz | yz | xz | xy |
| --- | --- | --- | --- | --- | --- | --- |
| xx | 33.6 | 25.7 | 12.9 | −3.8 | 1.7 | 3.4 |
| yy | 25.7 | 90.3 | 10.3 | 1.0 | −0.2 | −0.9 |
| zz | 12.9 | 10.3 | 31.7 | −3.4 | −0.4 | 2.1 |
| yz | −3.8 | 1.0 | −3.4 | 7.9 | 1.5 | −0.6 |
| xz | 1.7 | −0.2 | −0.4 | 1.5 | 5.5 | −0.5 |
| xy | 3.4 | −0.9 | 2.1 | −0.6 | −0.5 | 22.4 |

Its least eigenvalue is 4.1 GPa, so it resists every strain. Its inverse is the compliance S, and one over the sum of S's upper left nine entries is the static bulk modulus under even pressure, 20.4 GPa.

#### Grüneisen parameters

The force constants were calculated again in each of the twelve strained cells. A mode with eigenvector e and angular frequency ω then has γᵢ = −⟨e|∂D/∂εᵢ|e⟩/(2ω²) = −∂ln ω/∂εᵢ, where D is the dynamical matrix, and its volume parameter is the mean of γ along x, y and z. The optical modes at Γ are these. Modes within 0.005 THz share their mean. No separate long-range electric term is added to the phonons, so the splitting of longitudinal from transverse optical modes is missing at Γ and rough near it.

| Mode | THz | Mostly | γ xx | γ yy | γ zz | γ volume |
| --- | --- | --- | --- | --- | --- | --- |
| 4 | 0.84 | F 78% | −0.53 | 0.08 | −4.52 | −1.65 |
| 5 | 1.02 | F 70% | 4.34 | −0.09 | −2.88 | 0.46 |
| 6 | 1.15 | F 77% | 0.41 | −0.40 | −2.17 | −0.72 |
| 7 | 1.33 | F 65% | 6.31 | 1.76 | 0.60 | 2.89 |
| 8 | 1.42 | F 56% | 5.99 | 0.38 | 1.83 | 2.74 |
| 9 | 1.64 | F 73% | 3.04 | 0.92 | 1.79 | 1.92 |
| 10 | 1.72 | F 69% | 6.61 | 1.26 | 2.89 | 3.59 |
| 11 | 1.93 | F 85% | 0.53 | 0.57 | 2.01 | 1.04 |
| 12 | 2.04 | F 89% | 0.20 | 1.23 | 1.18 | 0.87 |
| 13 | 2.20 | F 78% | 3.57 | 0.73 | 1.36 | 1.89 |
| 14 | 2.31 | F 64% | 0.92 | 1.19 | 2.72 | 1.61 |
| 15 | 2.39 | F 75% | 0.13 | 1.47 | 1.76 | 1.12 |
| 16 | 2.54 | F 90% | 0.88 | 0.00 | 1.21 | 0.70 |
| 17 | 2.65 | F 72% | 1.42 | 1.91 | 0.68 | 1.34 |
| 18 | 2.76 | F 80% | 0.68 | 0.35 | 1.99 | 1.01 |
| 19 | 2.88 | F 70% | 0.17 | 0.86 | 0.25 | 0.43 |
| 20 | 2.92 | F 78% | 1.79 | −0.08 | 0.48 | 0.73 |
| 21 | 2.96 | F 87% | −1.78 | −0.66 | 0.28 | −0.72 |
| 22 | 3.18 | F 75% | 1.55 | −0.07 | 0.08 | 0.52 |
| 23 | 3.41 | F 83% | 1.42 | 0.72 | 0.72 | 0.96 |
| 24 | 3.46 | F 82% | 1.93 | 0.49 | 1.02 | 1.15 |
| 25 | 3.65 | F 82% | 1.07 | 0.89 | 1.01 | 0.99 |
| 26 | 3.82 | F 75% | 0.41 | 1.02 | 1.05 | 0.82 |
| 27 | 3.91 | F 71% | 1.03 | 0.51 | 0.81 | 0.78 |
| 28 | 3.95 | F 77% | 1.09 | 1.34 | 0.64 | 1.03 |
| 29 | 4.14 | F 75% | 0.98 | 0.60 | 0.17 | 0.58 |
| 30 | 4.25 | F 67% | 0.35 | 0.45 | 0.76 | 0.52 |
| 31 | 4.41 | F 85% | 0.92 | 0.70 | 0.81 | 0.81 |
| 32 | 4.59 | F 87% | 0.63 | −0.08 | 0.40 | 0.32 |
| 33 | 4.68 | F 85% | 0.44 | 0.85 | 0.43 | 0.57 |
| 34 | 4.70 | F 81% | 0.22 | 0.74 | 0.23 | 0.40 |
| 35 | 4.97 | F 71% | 0.79 | 0.45 | 0.23 | 0.49 |
| 36 | 5.17 | F 84% | −0.04 | 1.09 | 0.22 | 0.42 |
| 37 | 5.42 | F 62% | 1.11 | 0.56 | 0.16 | 0.61 |
| 38 | 5.55 | F 78% | 0.39 | 0.67 | 0.40 | 0.49 |
| 39 | 5.74 | F 92% | 0.14 | 0.62 | −0.06 | 0.23 |
| 40 | 5.96 | F 57% | 0.35 | 1.35 | 0.31 | 0.67 |
| 41 | 6.08 | F 75% | 0.60 | 0.46 | 0.52 | 0.53 |
| 42 | 6.31 | F 77% | 0.80 | 1.35 | 0.16 | 0.77 |
| 43 | 6.39 | F 80% | 0.94 | 0.32 | 0.06 | 0.44 |
| 44 | 6.48 | F 67% | 0.85 | 2.23 | 0.55 | 1.21 |
| 45 | 6.78 | F 63% | 0.35 | 2.05 | 0.40 | 0.93 |
| 46 | 6.83 | F 83% | 0.12 | 0.43 | 0.44 | 0.33 |
| 47 | 7.02 | F 78% | 0.63 | 0.06 | −0.02 | 0.22 |
| 48 | 7.17 | F 75% | 0.87 | 0.85 | 0.26 | 0.66 |
| 49 | 7.56 | F 73% | 0.65 | 0.13 | 0.62 | 0.47 |
| 50 | 8.01 | F 94% | 0.27 | 0.49 | 0.15 | 0.31 |
| 51 | 8.09 | F 93% | 0.75 | 0.48 | −0.07 | 0.39 |
| 52 | 8.33 | F 85% | 0.59 | 0.02 | 0.55 | 0.39 |
| 53 | 8.53 | F 98% | 0.51 | 0.38 | 0.20 | 0.36 |
| 54 | 8.56 | F 93% | 0.53 | 0.63 | 0.10 | 0.42 |
| 55 | 8.83 | F 94% | 0.80 | 0.32 | 0.33 | 0.48 |
| 56 | 9.03 | F 95% | 0.14 | 0.49 | 0.15 | 0.26 |
| 57 | 9.21 | F 95% | −0.01 | 0.27 | 0.12 | 0.12 |
| 58 | 9.34 | F 64% | 0.02 | 0.85 | 0.58 | 0.48 |
| 59 | 9.94 | F 90% | −0.21 | −0.07 | −0.26 | −0.18 |
| 60 | 10.09 | F 81% | −0.14 | −0.09 | 0.34 | 0.04 |
| 61 | 10.33 | F 96% | 0.22 | 0.24 | 0.16 | 0.21 |
| 62 | 10.40 | F 89% | 0.28 | 0.13 | 0.09 | 0.17 |
| 63 | 10.52 | F 90% | 0.20 | 0.26 | 0.43 | 0.30 |
| 64 | 10.65 | F 85% | 0.19 | 0.11 | 0.14 | 0.15 |
| 65 | 10.86 | F 77% | 0.24 | 0.08 | 0.03 | 0.11 |
| 66 | 10.95 | F 76% | −0.19 | 0.45 | 0.46 | 0.24 |
| 67 | 11.66 | F 91% | 0.18 | 0.45 | 0.06 | 0.23 |
| 68 | 11.81 | F 89% | 0.16 | 0.18 | 0.08 | 0.14 |
| 69 | 11.88 | F 96% | 0.06 | 0.32 | 0.12 | 0.17 |
| 70 | 11.92 | F 98% | 0.24 | 0.31 | 0.11 | 0.22 |
| 71 | 12.06 | F 93% | 0.19 | 0.17 | 0.06 | 0.14 |
| 72 | 12.22 | F 95% | 0.22 | 0.27 | 0.21 | 0.23 |
| 73 | 12.35 | F 94% | 0.49 | 0.59 | 0.13 | 0.40 |
| 74 | 12.42 | F 93% | 0.18 | 0.35 | 0.30 | 0.28 |
| 75 | 12.52 | F 95% | 0.65 | 0.77 | 0.29 | 0.57 |
| 76 | 12.57 | F 95% | 0.39 | 0.33 | 0.15 | 0.29 |
| 77 | 12.66 | F 97% | 0.21 | 0.66 | 0.05 | 0.31 |
| 78 | 12.84 | F 84% | 0.30 | 0.39 | 0.15 | 0.28 |
| 79 | 13.21 | F 93% | 0.33 | 0.46 | 0.25 | 0.35 |
| 80 | 13.38 | F 90% | 0.40 | 0.31 | 0.22 | 0.31 |
| 81 | 13.57 | F 89% | 0.29 | 0.30 | 0.39 | 0.33 |
| 82 | 14.00 | F 90% | 0.33 | 0.66 | 0.16 | 0.38 |
| 83 | 14.44 | F 90% | 0.34 | 0.86 | 0.16 | 0.45 |
| 84 | 14.61 | F 85% | 0.19 | 0.39 | 0.22 | 0.27 |
| 85 | 14.71 | F 88% | 0.34 | 0.35 | 0.30 | 0.33 |
| 86 | 14.97 | F 84% | 0.23 | 0.24 | 0.15 | 0.21 |
| 87 | 15.10 | F 85% | 0.16 | 0.77 | 0.23 | 0.39 |
| 88 | 15.34 | F 72% | 0.32 | 1.17 | 0.04 | 0.51 |
| 89 | 15.65 | F 86% | 0.22 | 1.02 | 0.17 | 0.47 |
| 90 | 15.83 | F 91% | 0.25 | 0.73 | 0.25 | 0.41 |
| 91 | 15.95 | F 84% | 0.38 | 0.53 | 0.30 | 0.41 |
| 92 | 16.35 | F 87% | 0.21 | 0.68 | 0.25 | 0.38 |
| 93 | 17.40 | F 93% | 0.53 | 1.39 | 0.13 | 0.68 |
| 94 | 19.43 | F 65% | 0.18 | 0.21 | 0.08 | 0.16 |
| 95 | 19.51 | F 60% | 0.34 | 0.42 | 0.43 | 0.40 |
| 96 | 19.72 | F 68% | 0.05 | 0.06 | −0.12 | 0.00 |
| 97 | 20.38 | F 70% | 0.19 | 0.38 | 0.31 | 0.30 |
| 98 | 20.59 | F 86% | 0.09 | 0.49 | 0.12 | 0.24 |
| 99 | 20.71 | F 74% | 0.17 | 0.64 | −0.02 | 0.26 |
| 100 | 21.12 | F 67% | 0.43 | 1.62 | 0.13 | 0.72 |
| 101 | 21.26 | F 92% | 0.38 | 1.10 | 0.13 | 0.53 |
| 102 | 21.69 | Si 54% | 0.27 | 1.71 | 0.04 | 0.68 |
| 103 | 22.05 | F 76% | 0.10 | 0.11 | 0.04 | 0.08 |
| 104 | 22.20 | F 71% | 0.11 | 0.06 | −0.07 | 0.03 |
| 105 | 22.31 | F 51% | 0.71 | 0.49 | 0.08 | 0.42 |
| 106 | 22.50 | F 99% | 0.06 | −0.09 | 0.00 | −0.01 |
| 107 | 23.03 | F 79% | 0.14 | 0.16 | 0.11 | 0.14 |
| 108 | 23.07 | F 80% | 0.01 | −0.04 | −0.03 | −0.02 |
| 109 | 23.30 | F 79% | 0.19 | 0.02 | −0.01 | 0.07 |
| 110 | 23.81 | F 82% | 0.02 | 0.17 | 0.12 | 0.10 |
| 111 | 24.86 | Si 56% | −0.02 | −0.01 | 0.21 | 0.06 |
| 112 | 25.63 | Si 58% | 0.14 | −0.09 | 0.43 | 0.16 |
| 113 | 28.84 | Si 54% | −0.09 | −0.10 | −0.05 | −0.08 |
| 114 | 29.28 | Si 54% | −0.15 | −0.13 | −0.18 | −0.15 |

Over the whole mesh, with the branches numbered by frequency at each wave vector:

| Branch | Range (THz) | Mean γ | Its standard deviation | Heat capacity at 300 K (k) | Mostly |
| --- | --- | --- | --- | --- | --- |
| 1 | 0.30i to 0.76 | −1.58 | 3.62 | 0.974 | F 65% |
| 2 | 0.05i to 0.97 | −0.34 | 1.58 | 0.994 | F 65% |
| 3 | 0.32 to 1.14 | 0.28 | 1.24 | 0.998 | F 67% |
| 4 | 0.83 to 1.26 | 0.53 | 1.05 | 0.998 | F 70% |
| 5 | 1.00 to 1.36 | 1.38 | 0.83 | 0.997 | F 68% |
| 6 | 1.13 to 1.56 | 1.51 | 0.79 | 0.996 | F 66% |
| 7 | 1.32 to 1.66 | 2.15 | 0.61 | 0.995 | F 67% |
| 8 | 1.40 to 1.75 | 2.19 | 0.45 | 0.994 | F 67% |
| 9 | 1.64 to 1.89 | 2.41 | 0.49 | 0.993 | F 69% |
| 10 | 1.72 to 2.01 | 1.82 | 0.80 | 0.992 | F 72% |
| 11 | 1.88 to 2.10 | 1.05 | 0.41 | 0.992 | F 75% |
| 12 | 1.97 to 2.20 | 1.37 | 0.43 | 0.991 | F 78% |
| 13 | 2.14 to 2.28 | 1.67 | 0.47 | 0.990 | F 77% |
| 14 | 2.23 to 2.39 | 1.77 | 0.42 | 0.989 | F 76% |
| 15 | 2.34 to 2.53 | 1.41 | 0.43 | 0.988 | F 77% |
| 16 | 2.39 to 2.62 | 0.90 | 0.38 | 0.987 | F 78% |
| 17 | 2.52 to 2.72 | 0.77 | 0.34 | 0.985 | F 78% |
| 18 | 2.65 to 2.88 | 0.53 | 0.34 | 0.984 | F 78% |
| 19 | 2.81 to 2.99 | 0.45 | 0.41 | 0.982 | F 78% |
| 20 | 2.89 to 3.16 | 0.44 | 0.26 | 0.981 | F 79% |
| 21 | 2.97 to 3.28 | 0.51 | 0.36 | 0.979 | F 78% |
| 22 | 3.16 to 3.44 | 0.60 | 0.29 | 0.977 | F 77% |
| 23 | 3.32 to 3.52 | 0.77 | 0.24 | 0.975 | F 80% |
| 24 | 3.48 to 3.67 | 0.76 | 0.23 | 0.973 | F 82% |
| 25 | 3.60 to 3.81 | 0.83 | 0.24 | 0.971 | F 81% |
| 26 | 3.68 to 3.88 | 0.85 | 0.20 | 0.970 | F 77% |
| 27 | 3.80 to 3.99 | 0.97 | 0.15 | 0.968 | F 78% |
| 28 | 3.95 to 4.14 | 0.99 | 0.17 | 0.966 | F 79% |
| 29 | 4.05 to 4.25 | 0.77 | 0.22 | 0.964 | F 76% |
| 30 | 4.16 to 4.36 | 0.74 | 0.23 | 0.962 | F 79% |
| 31 | 4.29 to 4.50 | 0.71 | 0.16 | 0.960 | F 79% |
| 32 | 4.42 to 4.64 | 0.61 | 0.16 | 0.958 | F 83% |
| 33 | 4.52 to 4.77 | 0.63 | 0.17 | 0.955 | F 82% |
| 34 | 4.68 to 4.90 | 0.48 | 0.20 | 0.952 | F 82% |
| 35 | 4.84 to 5.19 | 0.53 | 0.18 | 0.948 | F 74% |
| 36 | 5.08 to 5.41 | 0.53 | 0.22 | 0.943 | F 80% |
| 37 | 5.34 to 5.54 | 0.49 | 0.15 | 0.939 | F 73% |
| 38 | 5.46 to 5.72 | 0.53 | 0.12 | 0.936 | F 76% |
| 39 | 5.65 to 5.84 | 0.37 | 0.14 | 0.933 | F 84% |
| 40 | 5.87 to 6.02 | 0.51 | 0.19 | 0.928 | F 63% |
| 41 | 5.98 to 6.14 | 0.58 | 0.13 | 0.925 | F 64% |
| 42 | 6.13 to 6.34 | 0.51 | 0.13 | 0.921 | F 72% |
| 43 | 6.31 to 6.51 | 0.60 | 0.15 | 0.917 | F 80% |
| 44 | 6.47 to 6.65 | 0.84 | 0.17 | 0.913 | F 65% |
| 45 | 6.66 to 6.87 | 0.75 | 0.24 | 0.908 | F 68% |
| 46 | 6.83 to 7.03 | 0.49 | 0.10 | 0.903 | F 81% |
| 47 | 7.04 to 7.18 | 0.27 | 0.08 | 0.899 | F 79% |
| 48 | 7.17 to 7.41 | 0.39 | 0.11 | 0.894 | F 73% |
| 49 | 7.47 to 7.93 | 0.41 | 0.07 | 0.884 | F 70% |
| 50 | 8.00 to 8.18 | 0.31 | 0.03 | 0.872 | F 95% |
| 51 | 8.10 to 8.30 | 0.38 | 0.04 | 0.867 | F 91% |
| 52 | 8.30 to 8.46 | 0.41 | 0.06 | 0.864 | F 89% |
| 53 | 8.38 to 8.52 | 0.43 | 0.05 | 0.861 | F 91% |
| 54 | 8.49 to 8.63 | 0.41 | 0.04 | 0.857 | F 93% |
| 55 | 8.79 to 8.91 | 0.41 | 0.04 | 0.848 | F 94% |
| 56 | 9.00 to 9.11 | 0.29 | 0.04 | 0.842 | F 93% |
| 57 | 9.15 to 9.27 | 0.21 | 0.05 | 0.837 | F 94% |
| 58 | 9.33 to 9.85 | 0.43 | 0.04 | 0.828 | F 65% |
| 59 | 9.91 to 9.97 | −0.14 | 0.02 | 0.813 | F 87% |
| 60 | 10.10 to 10.23 | 0.05 | 0.02 | 0.806 | F 83% |
| 61 | 10.33 to 10.35 | 0.19 | 0.01 | 0.800 | F 97% |
| 62 | 10.40 to 10.50 | 0.16 | 0.06 | 0.796 | F 88% |
| 63 | 10.49 to 10.65 | 0.27 | 0.06 | 0.793 | F 88% |
| 64 | 10.59 to 10.80 | 0.19 | 0.03 | 0.790 | F 86% |
| 65 | 10.83 to 10.92 | 0.19 | 0.05 | 0.782 | F 78% |
| 66 | 10.94 to 11.34 | 0.30 | 0.05 | 0.772 | F 76% |
| 67 | 11.55 to 11.77 | 0.21 | 0.03 | 0.756 | F 86% |
| 68 | 11.60 to 11.83 | 0.20 | 0.03 | 0.752 | F 91% |
| 69 | 11.87 to 12.01 | 0.18 | 0.03 | 0.744 | F 97% |
| 70 | 11.92 to 12.09 | 0.20 | 0.02 | 0.741 | F 97% |
| 71 | 12.05 to 12.18 | 0.20 | 0.03 | 0.738 | F 95% |
| 72 | 12.19 to 12.26 | 0.22 | 0.02 | 0.734 | F 95% |
| 73 | 12.26 to 12.38 | 0.31 | 0.02 | 0.731 | F 95% |
| 74 | 12.37 to 12.45 | 0.27 | 0.04 | 0.727 | F 95% |
| 75 | 12.41 to 12.60 | 0.31 | 0.07 | 0.725 | F 95% |
| 76 | 12.53 to 12.62 | 0.33 | 0.08 | 0.721 | F 96% |
| 77 | 12.62 to 12.82 | 0.41 | 0.06 | 0.717 | F 93% |
| 78 | 12.85 to 13.08 | 0.27 | 0.04 | 0.709 | F 84% |
| 79 | 13.17 to 13.36 | 0.39 | 0.05 | 0.696 | F 93% |
| 80 | 13.37 to 13.57 | 0.33 | 0.05 | 0.689 | F 90% |
| 81 | 13.49 to 14.00 | 0.39 | 0.06 | 0.681 | F 90% |
| 82 | 13.95 to 14.26 | 0.32 | 0.06 | 0.667 | F 88% |
| 83 | 14.37 to 14.53 | 0.37 | 0.03 | 0.653 | F 85% |
| 84 | 14.48 to 14.71 | 0.40 | 0.04 | 0.648 | F 86% |
| 85 | 14.63 to 14.82 | 0.34 | 0.05 | 0.642 | F 87% |
| 86 | 14.94 to 15.07 | 0.37 | 0.07 | 0.632 | F 85% |
| 87 | 15.09 to 15.25 | 0.37 | 0.06 | 0.626 | F 83% |
| 88 | 15.28 to 15.58 | 0.41 | 0.05 | 0.617 | F 81% |
| 89 | 15.46 to 15.70 | 0.49 | 0.03 | 0.611 | F 83% |
| 90 | 15.72 to 15.88 | 0.49 | 0.15 | 0.602 | F 89% |
| 91 | 15.86 to 16.17 | 0.41 | 0.09 | 0.596 | F 88% |
| 92 | 15.96 to 16.46 | 0.47 | 0.09 | 0.589 | F 91% |
| 93 | 16.13 to 17.37 | 0.61 | 0.15 | 0.574 | F 91% |
| 94 | 19.31 to 19.56 | 0.36 | 0.18 | 0.473 | F 66% |
| 95 | 19.46 to 19.77 | 0.15 | 0.17 | 0.467 | F 67% |
| 96 | 19.73 to 20.15 | 0.23 | 0.07 | 0.458 | F 64% |
| 97 | 20.19 to 20.60 | 0.20 | 0.09 | 0.442 | F 72% |
| 98 | 20.43 to 20.69 | 0.18 | 0.16 | 0.435 | F 79% |
| 99 | 20.68 to 21.06 | 0.39 | 0.06 | 0.428 | F 86% |
| 100 | 21.13 to 21.24 | 0.53 | 0.02 | 0.415 | F 93% |
| 101 | 21.20 to 21.75 | 0.55 | 0.09 | 0.406 | F 56% |
| 102 | 21.69 to 22.17 | 0.25 | 0.24 | 0.392 | F 67% |
| 103 | 21.89 to 22.46 | 0.17 | 0.22 | 0.383 | F 72% |
| 104 | 22.19 to 22.60 | 0.10 | 0.14 | 0.376 | F 83% |
| 105 | 22.41 to 22.83 | 0.29 | 0.25 | 0.371 | F 73% |
| 106 | 22.49 to 23.02 | 0.12 | 0.10 | 0.362 | F 73% |
| 107 | 23.02 to 23.16 | 0.09 | 0.04 | 0.357 | F 75% |
| 108 | 23.07 to 23.35 | 0.17 | 0.05 | 0.352 | F 74% |
| 109 | 23.31 to 23.84 | 0.19 | 0.07 | 0.342 | F 70% |
| 110 | 23.81 to 24.18 | 0.17 | 0.05 | 0.334 | F 73% |
| 111 | 24.86 to 25.17 | 0.13 | 0.03 | 0.303 | Si 56% |
| 112 | 25.56 to 26.39 | 0.18 | 0.02 | 0.286 | Si 57% |
| 113 | 28.83 to 29.27 | −0.08 | 0.02 | 0.211 | Si 54% |
| 114 | 29.24 to 29.67 | −0.14 | 0.02 | 0.204 | Si 54% |

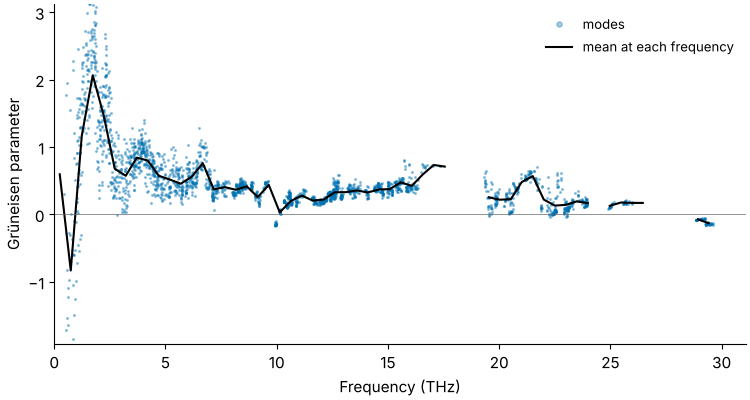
The volume Grüneisen parameters of 2,500 modes of S73 picked at random from the mesh, of which 33 lie outside the plot. A positive one softens as the crystal swells. Modes with a negative one hold 4.5% of the heat capacity at 300 K.

#### Expansion to first order

Warming at a fixed cell builds up a thermal pressure, positive in compression, whose slope with temperature is Σ c·γᵢ/V over the modes, where c is a mode's heat capacity. Letting the cell yield turns that into α = S·Σ c·γ/V. At 300 K, Cv = 2.2965 k per atom and V = 14.128 Å³ per atom, so Cv/V = 2.2442 MPa/K.

| Direction | γ, weighted by heat capacity | Thermal pressure's slope (MPa/K) | α (10⁻⁶/K) |
| --- | --- | --- | --- |
| xx | 0.744 | 1.671 | 44.05 |
| yy | 0.577 | 1.294 | 1.20 |
| zz | 0.370 | 0.830 | 6.78 |
| yz | −0.120 | −0.270 | −13.29 |
| xz | 0.061 | 0.138 | 15.48 |
| xy | 0.062 | 0.138 | −1.09 |

The first three add up to a volume coefficient of 52.0×10⁻⁶/K, and the shears are engineering strains. The tensor's principal values are −3.5, 9.9, 45.7×10⁻⁶/K. Zero-point motion alone swells the static cell by 0.87% in volume. The heat capacity at constant pressure adds T·V·α·C·α, which is 0.0265 k per atom at 300 K.

| T (K) | γ = αBV/Cv | α along a (10⁻⁶/K) | along b | along c | α volume | Volume over the static one (%) | Cp (J/(K mol of atoms)) |
| --- | --- | --- | --- | --- | --- | --- | --- |
| 30 | 0.846 | 23.12 | −2.87 | −3.63 | 12.17 | 0.879 | 2.504 |
| 40 | 0.869 | 27.46 | −2.97 | −2.05 | 18.20 | 0.894 | 3.648 |
| 50 | 0.846 | 30.44 | −2.84 | −0.68 | 22.94 | 0.915 | 4.726 |
| 75 | 0.760 | 35.10 | −2.18 | 1.64 | 31.10 | 0.983 | 7.133 |
| 100 | 0.686 | 37.81 | −1.43 | 3.07 | 36.34 | 1.068 | 9.253 |
| 125 | 0.628 | 39.55 | −0.70 | 4.10 | 40.10 | 1.164 | 11.152 |
| 150 | 0.586 | 40.77 | −0.01 | 4.89 | 43.00 | 1.268 | 12.840 |
| 200 | 0.529 | 42.37 | 1.16 | 6.02 | 47.21 | 1.494 | 15.624 |
| 250 | 0.495 | 43.37 | 2.06 | 6.75 | 50.06 | 1.738 | 17.732 |
| 300 | 0.473 | 44.04 | 2.74 | 7.25 | 52.03 | 1.993 | 19.315 |
| 350 | 0.459 | 44.51 | 3.24 | 7.60 | 53.43 | 2.257 | 20.510 |
| 400 | 0.448 | 44.84 | 3.61 | 7.85 | 54.44 | 2.527 | 21.422 |
| 450 | 0.441 | 45.09 | 3.90 | 8.03 | 55.20 | 2.801 | 22.130 |
| 500 | 0.435 | 45.27 | 4.11 | 8.17 | 55.77 | 3.078 | 22.689 |
| 600 | 0.427 | 45.53 | 4.42 | 8.36 | 56.55 | 3.640 | 23.506 |
| 700 | 0.422 | 45.69 | 4.62 | 8.49 | 57.06 | 4.209 | 24.069 |

Under 30 K the mesh is too coarse for the few modes that count. By 800 K the strain from warming has passed 1.7% in the mean or 3% in one direction, and a theory of first order gives no value.

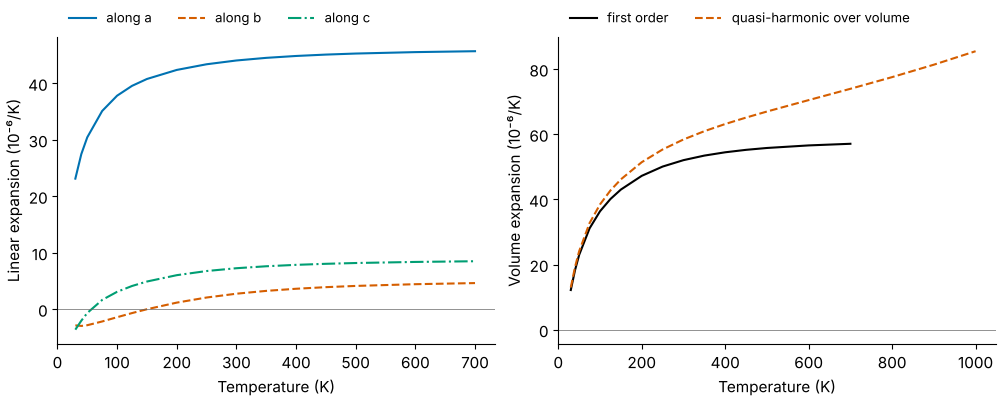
The coefficients of thermal expansion of S73, along the conventional cell's axes to first order (left) and of its volume (right). The first-order curves end before the strain from warming passes 1.7% in the mean or 3% in one direction. The quasi-harmonic curve ends where its least free energy leaves the volumes in the fit, or at 1,000 K.

#### The quasi-harmonic approximation over volume

At each of these volumes the cell's shape and the atoms were relaxed in the static potential, and the phonons were calculated again. Energies are in meV per atom, the static one being measured from the static minimum.

| Change (%) | Volume (Å³/atom) | Static energy | Static pressure (GPa) | Lowest mode (THz) | Mean (THz) | Phonons' free energy at 0 K | 300 K | 600 K | 900 K | In the fit |
| --- | --- | --- | --- | --- | --- | --- | --- | --- | --- | --- |
| −3.5 | 13.634 | 1.11 | 0.729 | 0.25i | 10.612 | 65.83 | 29.59 | −67.09 | −200.50 | yes |
| −2.0 | 13.846 | 0.36 | 0.408 | 0.28i | 10.571 | 65.58 | 29.03 | −68.11 | −202.00 | yes |
| −1.0 | 13.987 | 0.09 | 0.203 | 0.31i | 10.542 | 65.40 | 28.54 | −69.03 | −203.37 | yes |
| 0.0 | 14.128 | 0.00 | 0.000 | 0.30i | 10.517 | 65.24 | 28.20 | −69.65 | −204.27 | yes |
| 1.0 | 14.270 | 0.09 | −0.204 | 0.30i | 10.493 | 65.09 | 27.88 | −70.22 | −205.11 | yes |
| 2.0 | 14.411 | 0.36 | −0.407 | 0.33i | 10.468 | 64.94 | 27.54 | −70.85 | −206.03 | yes |
| 3.5 | 14.623 | 1.09 | −0.698 | 0.34i | 10.431 | 64.71 | 27.01 | −71.81 | −207.45 | yes |
| 5.0 | 14.835 | 2.19 | −0.957 | 0.31i | 10.395 | 64.48 | 26.45 | −72.84 | −208.97 | yes |
| 7.0 | 15.117 | 4.14 | −1.243 | 0.34i | 10.351 | 64.22 | 25.67 | −74.29 | −211.11 | yes |
| 9.5 | 15.470 | 7.17 | −1.474 | 0.36i | 10.309 | 63.95 | 24.74 | −76.06 | −213.71 | yes |

Modes that are imaginary or under 0.1 THz are left out of the sums, and take their entropy with them. So the fit uses the longest run of volumes round the static one in which a real lowest mode keeps a third of its frequency, the share that is left out changes by under 0.05%, the cell relaxed, and the results lie on smooth curves.

The static energy is fitted by a third-order Birch–Murnaghan curve, which gives the calculated pressures within 0.09 GPa, and the phonons' free energy by a parabola, which misses it at 300 K by at most 0.089 meV per atom. Their sum F is least at the equilibrium volume. There B = V·∂²F/∂V², α = (∂s/∂V)/B with s the entropy, and Cp = Cv + T·V·B·α².

| T (K) | Volume (Å³/atom) | B (GPa) | α volume (10⁻⁶/K) | The same to first order | Cp (J/(K mol of atoms)) |
| --- | --- | --- | --- | --- | --- |
| 0 | 14.2371 | 20.8 | 0.0 | 0.0 | 0.000 |
| 50 | 14.2440 | 20.6 | 24.1 | 22.9 | 4.744 |
| 75 | 14.2546 | 20.4 | 32.7 | 31.1 | 7.148 |
| 100 | 14.2670 | 20.3 | 38.4 | 36.3 | 9.265 |
| 125 | 14.2817 | 20.1 | 42.7 | 40.1 | 11.161 |
| 150 | 14.2973 | 20.0 | 46.1 | 43.0 | 12.847 |
| 200 | 14.3326 | 19.7 | 51.4 | 47.2 | 15.624 |
| 250 | 14.3708 | 19.4 | 55.3 | 50.1 | 17.724 |
| 300 | 14.4116 | 19.1 | 58.4 | 52.0 | 19.300 |
| 350 | 14.4548 | 18.8 | 60.9 | 53.4 | 20.488 |
| 400 | 14.4998 | 18.4 | 63.1 | 54.4 | 21.395 |
| 450 | 14.5462 | 18.1 | 65.1 | 55.2 | 22.099 |
| 500 | 14.5944 | 17.8 | 67.0 | 55.8 | 22.657 |
| 600 | 14.6949 | 17.2 | 70.5 | 56.6 | 23.478 |
| 700 | 14.8015 | 16.5 | 73.9 | 57.1 | 24.056 |
| 800 | 14.9140 | 15.8 | 77.5 | none | 24.495 |
| 900 | 15.0329 | 15.2 | 81.3 | none | 24.854 |
| 1000 | 15.1587 | 14.5 | 85.5 | none | 25.168 |

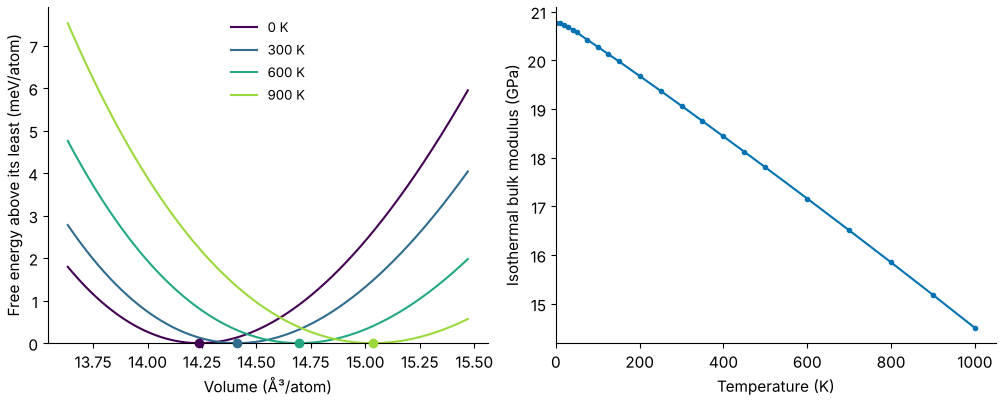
The fitted quasi-harmonic free energy of S73 against volume, each curve measured from its own lowest value, with a dot on each minimum that lies inside the range (left). The bulk modulus is the curvature at the minimum (right).

#### Error bars

The first-order calculation was repeated with a supercell of 1254 atoms, a mesh of 8×6×4 and strains of ±1.0%. Its lowest mode is 0.46i THz. At 300 K the two runs give the following.

| Run | α along a (10⁻⁶/K) | along b | along c | α volume | γ = αBV/Cv | Static B (GPa) | Cp (J/(K mol of atoms)) | Entropy (J/(K mol of atoms)) |
| --- | --- | --- | --- | --- | --- | --- | --- | --- |
| Main | 44.04 | 2.74 | 7.25 | 52.03 | 0.47 | 20.42 | 19.31 | 23.46 |
| Repeated | 51.80 | 1.28 | 4.98 | 54.84 | 0.50 | 20.43 | 19.36 | 23.48 |

The fit over volume was repeated without an outer volume.

| Fit | B (GPa) | α volume (10⁻⁶/K) |
| --- | --- | --- |
| All volumes | 19.06 | 58.38 |
| Without the smallest | 19.39 | 55.87 |
| Without the largest | 19.74 | 55.70 |

The potential was tested against r²SCAN+rVV10 in a cell of 38 atoms of S73, at rest and with every atom moved at random by about 0.06 Å along each axis, one way and then the opposite way. The part of the forces that changes sign is harmonic, and the part that keeps its sign is anharmonic.

| Part | DFT's rms force (eV/Å) | The potential's over DFT's, by least squares | Rms miss |
| --- | --- | --- | --- |
| Harmonic | 1.7983 | 0.98 | 4% |
| Anharmonic | 0.5335 | 0.98 | 4% |

Scaling each set of constants to match DFT gives a further row. The expansion goes as the cubic constants over the square of the harmonic ones, γ as their plain ratio, B as the harmonic ones, and the entropy as −1.5R times their logarithm.

| Value | Source | Arithmetic | Change |
| --- | --- | --- | --- |
| Volume expansion, first order (10⁻⁶/K) | supercell, mesh and strain | 54.84 − 52.03 | 2.81 |
| Volume expansion, first order (10⁻⁶/K) | the two theories | 58.38 − 52.03 | 6.35 |
| Volume expansion, first order (10⁻⁶/K) | the overall force ratio to DFT | 52.03 × (0.98²/0.98 − 1) | −1.04 |
| Volume expansion, quasi-harmonic over volume (10⁻⁶/K) | the two theories | 52.03 − 58.38 | −6.35 |
| Volume expansion, quasi-harmonic over volume (10⁻⁶/K) | the fit's range | 55.70 − 58.38 | −2.68 |
| Volume expansion, quasi-harmonic over volume (10⁻⁶/K) | the overall force ratio to DFT | 58.38 × (0.98²/0.98 − 1) | −1.17 |
| Grüneisen parameter, αBV/Cv | supercell, mesh and strain | 0.50 − 0.47 | 0.03 |
| Grüneisen parameter, αBV/Cv | the two theories | 6.35 × 0.0091, which is BV/Cv in 10⁶ K | 0.06 |
| Grüneisen parameter, αBV/Cv | the overall force ratio to DFT | 0.47 × (0.98/0.98 − 1) | 0.00 |
| Cp (J/(K mol of atoms)) | supercell, mesh and strain | 19.36 − 19.31 | 0.05 |
| Cp (J/(K mol of atoms)) | the expansion's bar | 2 × 7.02/59.12 × 0.22, which is Cp − Cv; 59.12 is the sum of the principal expansions without their signs | 0.05 |
| Vibrational entropy (J/(K mol of atoms)) | supercell, mesh and strain | 23.48 − 23.46 | 0.02 |
| Vibrational entropy (J/(K mol of atoms)) | the overall force ratio to DFT | 1.5R × ln 0.98 | −0.25 |
| Static bulk modulus (GPa) | supercell, mesh and strain | 20.43 − 20.42 | 0.01 |
| Static bulk modulus (GPa) | the overall force ratio to DFT | 20.42 × (1/0.98 − 1) | 0.42 |
| Bulk modulus, quasi-harmonic over volume (GPa) | the fit's range | 19.74 − 19.06 | 0.68 |
| Bulk modulus, quasi-harmonic over volume (GPa) | the overall force ratio to DFT | 19.06 × (1/0.98 − 1) | 0.39 |

A value's bar is the root of the sum of the squares of its changes, and at least one in the last place that is printed.

### The polymorph's values

| At 300 K | Value | Error bar | The bar covers |
| --- | --- | --- | --- |
| Volume expansion, first order (10⁻⁶/K) | 52.0 | ±7.0 | supercell, mesh and strain; the two theories; the overall force ratio to DFT |
| Volume expansion, quasi-harmonic over volume (10⁻⁶/K) | 58.4 | ±7.0 | the two theories; the fit's range; the overall force ratio to DFT |
| Grüneisen parameter, αBV/Cv | 0.47 | ±0.07 | supercell, mesh and strain; the two theories; the overall force ratio to DFT |
| Cp (J/(K mol of atoms)) | 19.31 | ±0.07 | supercell, mesh and strain; the expansion's bar |
| Vibrational entropy (J/(K mol of atoms)) | 23.46 | ±0.25 | supercell, mesh and strain; the overall force ratio to DFT |
| Static bulk modulus (GPa) | 20.4 | ±0.4 | supercell, mesh and strain; the overall force ratio to DFT |
| Bulk modulus, quasi-harmonic over volume (GPa) | 19.1 | ±0.8 | the fit's range; the overall force ratio to DFT |
| Cp (J/(g K)) | 0.687 | ±0.003 | supercell, mesh and strain; the expansion's bar |
| Debye temperature of the hot limit, from the mean square frequency (K) | 793 | not calculated | nothing |

The linear expansion of S73 at 300 K, to first order and in 10⁻⁶/K, is:

| Run | Along a | Along b | Along c | Least principal value | Middle | Greatest |
| --- | --- | --- | --- | --- | --- | --- |
| Main | 44.0 | 2.7 | 7.2 | −3.5 | 9.9 | 45.7 |
| Repeated with other settings | 51.8 | 1.3 | 5.0 | −5.2 | 7.4 | 52.6 |

As a test, six supercells were drawn from the harmonic phonons' own distribution of displacements, with zero-point motion. This is the rms force that the harmonic constants miss in them, as a share of the whole, at the first of 100, 300 and 600 K where it passes 40%. The test's supercell is smaller than the phonons', and has harmonic constants of its own. A large share need not shift an element's mean frequency much.

| T (K) | All atoms of S73 | F | Si | Se | Y |
| --- | --- | --- | --- | --- | --- |
| 300 | 44% | 46% | 26% | 54% | 31% |

No bar covers anharmonicity beyond the quasi-harmonic level or the functional's error. The test against DFT enters only as overall ratios of the forces in a fixed cell, and strains nothing, so the potential's error can be far over these bars, most of all in the bulk modulus. With the force constants interpolated between the supercell's own wave vectors, S73 has imaginary modes down to 0.40i THz, which are left out of any sum that meets them. At q = (0, 0, 1/2) in the conventional cell's reciprocal axes, interpolation gives 0.40i THz, and a supercell that holds that wave vector gives 0.41 THz. So that mode is an artefact of the interpolation. False softness tends to overstate the atoms' thermal motion, and makes other values that hang on the lowest modes less sure. In S73 44% of the rms force at 300 K isn't harmonic, so its values at that temperature and above are rough. No separate long-range electric term is added to the phonons, so the splitting of longitudinal from transverse optical modes is missing at Γ and rough near it. Values above room temperature assume that the phase survives.

## Inelastic neutron scattering of polymorph S73

The phonons here are calculated in the learned interatomic potential that was used for the structure search.

A neutron that creates a phonon loses that phonon's energy, so the scattering at each momentum transfer Q maps the spectrum. For one mode of angular frequency ω and eigenvector e, the strength is |Σ b·exp(−Q·U·Q/2)·(Q·e)/√m|²·(n + 1)·ħ/(2ω). Σ runs over the primitive cell's N atoms, b is the natural element's coherent scattering length in pymatgen's table, U the atom's mean square displacement, m its mass and n the mode's occupation. The dynamical matrix is taken at Q with the atoms' positions in its phases, so e already holds the phase factor through which the atoms interfere. S(Q, E) is the sum of the strengths in an energy bin, averaged over the directions of Q, and divided by N and by the bin's width. Modes under 0.1 THz are left out.

### Polymorph S73

The phonons are the learned potential's, from a supercell of 2888 atoms. In each of 40 shells of Q, 0.25 1/Å thick, 100 vectors were drawn at random. The table gives S(Q, E) in thousandths of fm² per meV and atom, averaged over ranges of Q in 1/Å. Empty rows are skipped. Below the optical modes the scattering comes from few of the vectors, and is the least sure. Warming fills the low modes, but its thermal factor also weakens every one-phonon line, so the warm spectrum can lie under the cold one at high energies.

| Energy (meV) | 20 K, Q 0 to 2 | 20 K, Q 2 to 4 | 20 K, Q 4 to 6 | 20 K, Q 6 to 8 | 20 K, Q 8 to 10 | 300 K, Q 2 to 10 |
| --- | --- | --- | --- | --- | --- | --- |
| 0.0 to 2.6 | 4.9 | 44.0 | 148.9 | 200.1 | 304.7 | 525.3 |
| 2.6 to 5.2 | 11.1 | 96.8 | 249.7 | 365.3 | 549.8 | 520.6 |
| 5.2 to 7.8 | 7.9 | 62.5 | 150.9 | 234.1 | 353.5 | 241.0 |
| 7.8 to 10.4 | 6.6 | 61.0 | 149.9 | 229.0 | 332.7 | 180.9 |
| 10.4 to 13.0 | 4.0 | 41.6 | 97.9 | 154.8 | 233.3 | 117.7 |
| 13.0 to 15.6 | 2.8 | 33.7 | 77.1 | 118.5 | 185.4 | 82.3 |
| 15.6 to 18.2 | 2.7 | 31.7 | 73.2 | 118.0 | 175.8 | 74.6 |
| 18.2 to 20.8 | 1.7 | 21.8 | 49.9 | 79.7 | 124.6 | 56.7 |
| 20.8 to 23.4 | 1.4 | 13.7 | 32.3 | 54.3 | 83.0 | 34.9 |
| 23.4 to 26.0 | 1.6 | 14.2 | 34.3 | 55.8 | 80.9 | 26.8 |
| 26.0 to 28.6 | 1.3 | 10.8 | 27.6 | 44.0 | 66.7 | 21.8 |
| 28.6 to 31.2 | 1.1 | 9.1 | 23.4 | 37.0 | 49.8 | 15.8 |
| 31.2 to 33.9 | 0.5 | 6.1 | 14.1 | 25.3 | 37.6 | 12.1 |
| 33.9 to 36.5 | 1.1 | 10.4 | 26.6 | 47.0 | 65.2 | 20.9 |
| 36.5 to 39.1 | 1.0 | 8.3 | 22.9 | 37.6 | 53.4 | 17.8 |
| 39.1 to 41.7 | 0.6 | 3.6 | 9.6 | 14.6 | 21.8 | 4.7 |
| 41.7 to 44.3 | 2.1 | 10.3 | 26.9 | 47.3 | 59.0 | 10.9 |
| 44.3 to 46.9 | 0.6 | 3.7 | 10.0 | 16.8 | 24.5 | 4.7 |
| 46.9 to 49.5 | 1.3 | 5.1 | 14.6 | 26.5 | 34.7 | 9.5 |
| 49.5 to 52.1 | 3.2 | 11.6 | 34.2 | 60.9 | 79.7 | 19.7 |
| 52.1 to 54.7 | 0.9 | 3.9 | 11.6 | 20.4 | 26.2 | 7.2 |
| 54.7 to 57.3 | 1.0 | 4.4 | 12.9 | 21.6 | 29.9 | 7.8 |
| 57.3 to 59.9 | 0.5 | 2.9 | 8.7 | 15.3 | 21.5 | 6.1 |
| 59.9 to 62.5 | 0.7 | 4.5 | 13.6 | 22.1 | 33.6 | 9.8 |
| 62.5 to 65.1 | 0.6 | 3.7 | 12.9 | 21.1 | 29.8 | 9.8 |
| 65.1 to 67.7 | 0.7 | 4.5 | 12.3 | 21.2 | 30.6 | 8.9 |
| 67.7 to 70.3 | 0.1 | 0.9 | 2.2 | 3.2 | 5.6 | 1.7 |
| 70.3 to 72.9 | 0.1 | 0.2 | 0.5 | 1.2 | 1.4 | 0.4 |
| 78.1 to 80.7 | 0.1 | 1.0 | 2.1 | 4.3 | 5.5 | 1.2 |
| 80.7 to 83.3 | 0.4 | 2.6 | 5.0 | 9.9 | 13.1 | 2.9 |
| 83.3 to 85.9 | 0.6 | 2.9 | 6.3 | 12.7 | 16.1 | 3.8 |
| 85.9 to 88.5 | 0.8 | 1.8 | 5.3 | 11.0 | 13.7 | 4.3 |
| 88.5 to 91.1 | 0.3 | 1.7 | 3.3 | 6.7 | 9.1 | 2.2 |
| 91.1 to 93.7 | 0.6 | 2.8 | 6.1 | 12.0 | 15.1 | 3.0 |
| 93.7 to 96.3 | 0.5 | 3.1 | 6.0 | 12.4 | 16.2 | 3.0 |
| 96.3 to 99.0 | 0.4 | 1.9 | 4.1 | 8.4 | 10.2 | 2.0 |
| 99.0 to 101.6 | 0.1 | 0.3 | 0.7 | 1.3 | 1.8 | 0.3 |
| 101.6 to 104.2 | 0.1 | 0.9 | 1.3 | 3.4 | 3.6 | 1.1 |
| 104.2 to 106.8 | 0.1 | 0.7 | 1.0 | 3.0 | 3.3 | 1.0 |
| 106.8 to 109.4 | 0.0 | 0.1 | 0.1 | 0.4 | 0.5 | 0.1 |
| 109.4 to 112.0 | 0.0 | 0.0 | 0.0 | 0.0 | 0.0 | 0.0 |
| 117.2 to 119.8 | 0.0 | 0.3 | 0.3 | 0.9 | 1.0 | 0.2 |
| 119.8 to 122.4 | 0.1 | 1.3 | 1.8 | 4.8 | 4.7 | 1.1 |
| 122.4 to 125.0 | 0.0 | 0.0 | 0.1 | 0.1 | 0.2 | 0.0 |

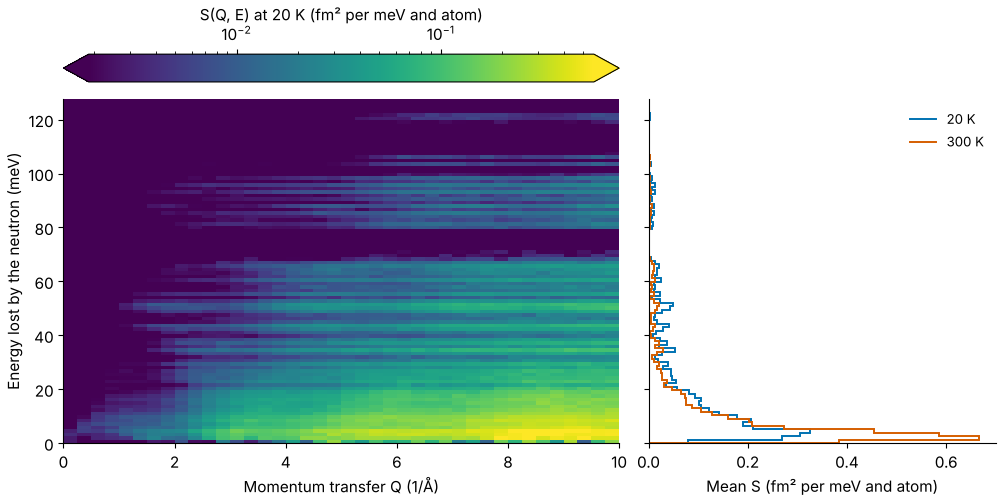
The coherent one-phonon scattering by a powder of S73 at 20 K (left, on a logarithmic scale), and its mean over Q from 2 to 10 1/Å at two temperatures (right). The speckle comes from sampling 100 vectors in each shell of Q.

These are the peaks of the mean spectrum at 20 K. A peak is a bin, 1.30 meV wide, that stands over three combined standard errors above the dip between it and any higher one. The search starts after the first bin that lies wholly above 0.1 THz, and at most the ten highest are listed.

| Energy (meV) | THz | S (fm² per meV and atom) | Standard error of S over ten batches of directions |
| --- | --- | --- | --- |
| 4.6 | 1.10 | 0.3247 | ±0.0044 |
| 8.5 | 2.05 | 0.2071 | ±0.0029 |
| 22.8 | 5.51 | 0.0555 | ±0.0008 |
| 29.3 | 7.08 | 0.0400 | ±0.0007 |
| 34.5 | 8.34 | 0.0529 | ±0.0011 |
| 37.1 | 8.97 | 0.0373 | ±0.0005 |
| 43.6 | 10.55 | 0.0419 | ±0.0005 |
| 51.4 | 12.44 | 0.0492 | ±0.0006 |
| 55.3 | 13.38 | 0.0234 | ±0.0005 |
| 60.5 | 14.64 | 0.0245 | ±0.0005 |

### Limits

As a test, six supercells were drawn from the harmonic phonons' own distribution of displacements, with zero-point motion. This is the rms force that the harmonic constants miss in them, as a share of the whole, at the first of 100, 300 and 600 K where it passes 40%. The test's supercell is smaller than the phonons', and has harmonic constants of its own. A large share need not shift an element's mean frequency much.

| T (K) | All atoms of S73 | F | Si | Se | Y |
| --- | --- | --- | --- | --- | --- |
| 300 | 44% | 46% | 26% | 54% | 31% |

The bars cover the sampling alone. Incoherent scattering, absorption, scattering by several phonons and the modes' widths are left out, as is which Q and E an instrument can reach. With the force constants interpolated between the supercell's own wave vectors, S73 has imaginary modes down to 0.40i THz, which are left out of any sum that meets them. At q = (0, 0, 1/2) in the conventional cell's reciprocal axes, interpolation gives 0.40i THz, and a supercell that holds that wave vector gives 0.41 THz. So that mode is an artefact of the interpolation. False softness tends to overstate the atoms' thermal motion, and makes other values that hang on the lowest modes less sure. In S73 44% of the rms force at 300 K isn't harmonic, so its values at that temperature and above are rough. No separate long-range electric term is added to the phonons, so the splitting of longitudinal from transverse optical modes is missing at Γ and rough near it.

## Powder patterns and thermal motion of polymorph S73

DFT here is VASP in r²SCAN+rVV10.

The phonons here are calculated in the learned interatomic potential that was used for the structure search.

A powder pattern is how a laboratory would recognise the phase. The lines' places follow from the cell by Bragg's law, λ = 2d sin θ, and their strengths from the structure factor F = Σ f·exp(−2π² g·U·g)·exp(2πi g·r), summed over the atoms. Here g is the reciprocal vector of length 1/d, r an atom's place, U its tensor of mean square displacements, and f its scattering strength. For X-rays f starts at the atomic number and falls with sin θ/λ, and for neutrons it's a fixed length, which doesn't grow with the atomic number. Both come from standard tables for neutral, natural atoms. The wavelength is set to λ = 1.5406 Å (copper Kα₁) throughout.

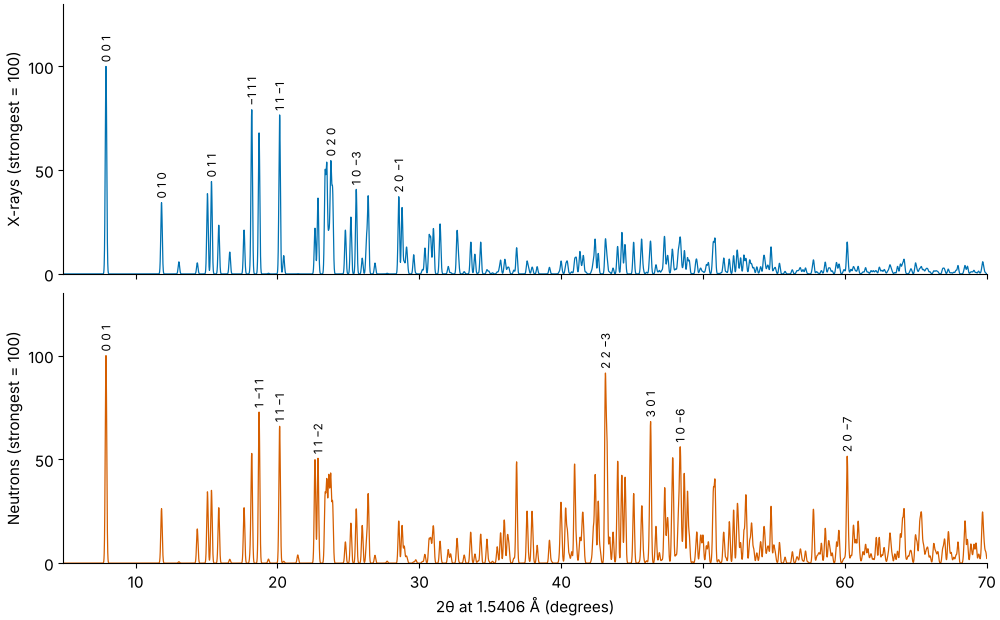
The calculated powder pattern of S73, for X-rays (top) and neutrons (bottom). Lines are given a full width of 0.12°, and some strong peaks are labelled, in the conventional cell of S73, by the reflection that adds the most at their top.

### Polymorph S73

DFT's static cell, in P1, has a = 6.287, b = 7.697 and c = 11.438 Å, with α = 97.9°, β = 99.1° and γ = 100.2°. The thermal strain comes from the learned potential's phonons in twelve strained cells. To first order it is the elastic compliance times Σ E·γ/V, where E is a mode's energy with its zero-point part, γ its Grüneisen tensor and V the volume. At 300 K that gives 1.46%, 0.25% and 0.32% along a, b and c. The cell then has a = 6.379, b = 7.717 and c = 11.475 Å, with α = 98.1°, β = 98.9° and γ = 100.3°, which is 2.0% larger in volume. The fractional coordinates are left as DFT's.

#### Thermal motion

An atom of mass m has U = Σ E·e·e*/(m·ω²), averaged over the mesh's wave vectors and summed over the branches, where E is a mode's energy with its zero-point part and e the atom's part of its eigenvector. These come from the learned potential's harmonic phonons, on a mesh of 10×8×6. A finite mesh misses a little of the longest waves' motion. At 300 K the distinct sites have the following, in Å², with B = 8π²U for the mean.

| Element and Wyckoff letter | x | y | z | Least U | Middle | Greatest | Mean U | B |
| --- | --- | --- | --- | --- | --- | --- | --- | --- |
| F a | 0.2691 | 0.2011 | 0.5616 | 0.0201 | 0.0656 | 0.1124 | 0.0661 | 5.22 |
| F a | 0.7736 | 0.8404 | 0.4467 | 0.0183 | 0.0808 | 0.1291 | 0.0761 | 6.01 |
| F a | 0.7383 | 0.1222 | 0.1055 | 0.0091 | 0.0168 | 0.0250 | 0.0169 | 1.34 |
| F a | 0.8655 | 0.4675 | 0.2338 | 0.0160 | 0.0300 | 0.0562 | 0.0340 | 2.69 |
| F a | 0.9759 | 0.1007 | 0.6948 | 0.0199 | 0.0547 | 0.0931 | 0.0559 | 4.41 |
| F a | 0.1107 | 0.5485 | 0.7226 | 0.0198 | 0.0275 | 0.0515 | 0.0329 | 2.60 |
| F a | 0.6466 | 0.6985 | 0.2414 | 0.0196 | 0.0422 | 0.0582 | 0.0400 | 3.16 |
| F a | 0.0634 | 0.8591 | 0.2247 | 0.0165 | 0.0206 | 0.0376 | 0.0249 | 1.97 |
| F a | 0.3910 | 0.8837 | 0.1338 | 0.0106 | 0.0153 | 0.0208 | 0.0156 | 1.23 |
| F a | 0.1685 | 0.8225 | 0.9448 | 0.0120 | 0.0158 | 0.0222 | 0.0167 | 1.32 |
| F a | 0.4009 | 0.3773 | 0.0801 | 0.0135 | 0.0151 | 0.0173 | 0.0153 | 1.21 |
| F a | 0.4594 | 0.3664 | 0.7953 | 0.0151 | 0.0205 | 0.0258 | 0.0205 | 1.61 |
| F a | 0.1053 | 0.5240 | 0.5137 | 0.0173 | 0.0381 | 0.0529 | 0.0361 | 2.85 |
| F a | 0.7573 | 0.2941 | 0.5980 | 0.0161 | 0.0318 | 0.1590 | 0.0689 | 5.44 |
| F a | 0.0080 | 0.1832 | 0.3817 | 0.0223 | 0.0552 | 0.0657 | 0.0477 | 3.77 |
| F a | 0.5703 | 0.0504 | 0.6763 | 0.0172 | 0.0378 | 0.1062 | 0.0538 | 4.24 |
| F a | 0.6799 | 0.5154 | 0.4059 | 0.0167 | 0.0430 | 0.0670 | 0.0422 | 3.34 |
| F a | 0.3836 | 0.1142 | 0.3702 | 0.0301 | 0.0429 | 0.1255 | 0.0662 | 5.22 |
| F a | 0.2364 | 0.3553 | 0.2668 | 0.0151 | 0.0321 | 0.0878 | 0.0450 | 3.55 |
| F a | 0.4735 | 0.5946 | 0.6096 | 0.0248 | 0.0278 | 0.0593 | 0.0373 | 2.95 |
| F a | 0.4192 | 0.7865 | 0.7723 | 0.0165 | 0.0230 | 0.0498 | 0.0298 | 2.35 |
| F a | 0.1839 | 0.8266 | 0.5999 | 0.0231 | 0.0437 | 0.0730 | 0.0466 | 3.68 |
| F a | 0.4587 | 0.6001 | 0.9559 | 0.0069 | 0.0155 | 0.0327 | 0.0184 | 1.45 |
| F a | 0.1497 | 0.3464 | 0.9055 | 0.0102 | 0.0137 | 0.0192 | 0.0144 | 1.13 |
| F a | 0.7126 | 0.3999 | 0.9796 | 0.0100 | 0.0119 | 0.0269 | 0.0163 | 1.29 |
| F a | 0.4040 | 0.1461 | 0.9186 | 0.0074 | 0.0145 | 0.0270 | 0.0163 | 1.29 |
| F a | 0.7994 | 0.0801 | 0.8810 | 0.0133 | 0.0212 | 0.0602 | 0.0316 | 2.49 |
| F a | 0.8431 | 0.7971 | 0.0259 | 0.0094 | 0.0123 | 0.0424 | 0.0214 | 1.69 |
| F a | 0.1292 | 0.0628 | 0.0870 | 0.0068 | 0.0153 | 0.0473 | 0.0231 | 1.83 |
| F a | 0.1079 | 0.6182 | 0.0824 | 0.0066 | 0.0158 | 0.0323 | 0.0182 | 1.44 |
| Si a | 0.1144 | 0.8400 | 0.0869 | 0.0062 | 0.0092 | 0.0224 | 0.0126 | 1.00 |
| Si a | 0.2579 | 0.6556 | 0.6441 | 0.0168 | 0.0196 | 0.0284 | 0.0216 | 1.71 |
| Si a | 0.4339 | 0.3755 | 0.9374 | 0.0065 | 0.0093 | 0.0161 | 0.0106 | 0.84 |
| Se a | 0.8463 | 0.6721 | 0.3513 | 0.0171 | 0.0213 | 0.0270 | 0.0218 | 1.72 |
| Se a | 0.2759 | 0.2868 | 0.4292 | 0.0165 | 0.0254 | 0.0322 | 0.0247 | 1.95 |
| Se a | 0.7882 | 0.2177 | 0.7344 | 0.0126 | 0.0238 | 0.0448 | 0.0270 | 2.13 |
| Y a | 0.5446 | 0.9080 | 0.9658 | 0.0064 | 0.0092 | 0.0175 | 0.0110 | 0.87 |
| Y a | 0.0139 | 0.3237 | 0.0901 | 0.0065 | 0.0103 | 0.0157 | 0.0108 | 0.85 |

| T (K) | Mean U of F | Mean U of Si | Mean U of Se | Mean U of Y |
| --- | --- | --- | --- | --- |
| 0 | 0.0053 | 0.0022 | 0.0024 | 0.0015 |
| 100 | 0.0130 | 0.0057 | 0.0085 | 0.0040 |
| 200 | 0.0238 | 0.0102 | 0.0165 | 0.0074 |
| 300 | 0.0349 | 0.0149 | 0.0245 | 0.0109 |
| 400 | 0.0462 | 0.0197 | 0.0326 | 0.0145 |
| 600 | 0.0689 | 0.0293 | 0.0488 | 0.0216 |
| 900 | 0.1030 | 0.0437 | 0.0731 | 0.0324 |

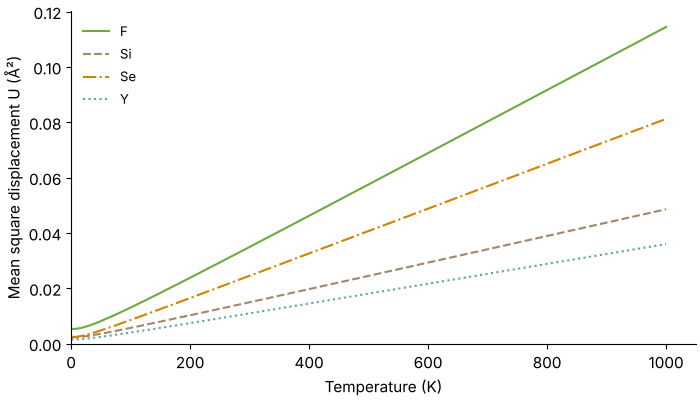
The harmonic mean square displacement along one direction in S73, averaged over directions and over each element's atoms. What remains at 0 K is zero-point motion.

#### The strongest X-ray line, worked through

For 0 0 1, d = 11.1668 Å, so 2θ = 7.91° and sin θ/λ = 0.0448 per Å. Each element's sum is over its atoms in the calculated cell of 38, and holds their phases and thermal factors.

| Element | f (electrons) | Sum, real part | Imaginary part |
| --- | --- | --- | --- |
| F | 8.85 | 2.535 | −0.223 |
| Si | 13.54 | 1.157 | −0.650 |
| Se | 33.42 | −1.590 | 0.239 |
| Y | 38.05 | 1.816 | 0.322 |

Adding f times each sum gives |F| = 54.9 electrons. The line's strength is |F|² times the number of equivalent reflections, 2, times the Lorentz and polarisation factor (1 + cos²2θ)/(sin²θ·cos θ) = 417.3. Neutrons have the same form without the factor 1 + cos²2θ.

#### Lines

From 2θ = 3.1° to 70°, 402 distinct reflections reach 1% of the strongest for X-rays or for neutrons. These are the 150 strongest. Reflections that overlap are listed apart.

| h k l | d (Å) | 2θ (°) | Equivalents | X-ray F (electrons) | X-ray strength (strongest = 100) | Neutron F (fm) | Neutron strength (strongest = 100) |
| --- | --- | --- | --- | --- | --- | --- | --- |
| 0 0 1 | 11.1668 | 7.91 | 2 | 54.9 | 100.0 | 20.5 | 100.0 |
| 0 1 0 | 7.4779 | 11.83 | 2 | 48.2 | 34.3 | 15.7 | 26.2 |
| 1 0 0 | 6.1689 | 14.35 | 2 | 23.2 | 5.3 | 15.1 | 16.5 |
| 1 0 −1 | 5.8772 | 15.06 | 2 | 65.5 | 38.7 | 22.8 | 34.4 |
| 0 1 1 | 5.7691 | 15.35 | 2 | 71.6 | 44.5 | 23.5 | 35.1 |
| 0 0 2 | 5.5834 | 15.86 | 2 | 53.8 | 23.5 | 21.1 | 26.7 |
| 1 −1 0 | 5.3247 | 16.64 | 2 | 37.8 | 10.5 | 5.8 | 1.9 |
| 1 0 1 | 5.0225 | 17.64 | 2 | 56.9 | 21.1 | 23.5 | 26.7 |
| −1 1 1 | 4.8744 | 18.18 | 2 | 113.3 | 78.8 | 33.7 | 51.8 |
| 1 −1 1 | 4.7409 | 18.70 | 2 | 108.3 | 68.0 | 41.1 | 72.8 |
| 1 1 −1 | 4.4031 | 20.15 | 2 | 124.2 | 76.6 | 42.0 | 65.9 |
| 1 1 0 | 4.3417 | 20.44 | 2 | 42.8 | 8.8 | 5.0 | 0.9 |
| −1 1 2 | 3.9240 | 22.64 | 2 | 75.2 | 22.0 | 40.9 | 49.9 |
| 1 1 −2 | 3.8881 | 22.85 | 2 | 97.8 | 36.6 | 41.6 | 50.5 |
| 1 0 2 | 3.8057 | 23.36 | 2 | 112.9 | 46.6 | 33.5 | 31.4 |
| 1 −1 2 | 3.7864 | 23.48 | 2 | 117.8 | 50.2 | 36.9 | 37.8 |
| 1 1 1 | 3.7647 | 23.61 | 2 | 71.3 | 18.1 | 38.1 | 39.9 |
| 0 2 −1 | 3.7460 | 23.73 | 2 | 86.8 | 26.6 | 32.2 | 28.2 |
| 0 2 0 | 3.7390 | 23.78 | 2 | 94.4 | 31.4 | 25.2 | 17.2 |
| 0 0 3 | 3.7223 | 23.89 | 2 | 103.9 | 37.6 | 32.0 | 27.5 |
| 0 1 −3 | 3.5892 | 24.79 | 2 | 80.9 | 21.1 | 20.2 | 10.2 |
| 1 −2 0 | 3.5349 | 25.17 | 2 | 93.7 | 27.4 | 28.2 | 19.3 |
| 1 0 −3 | 3.4833 | 25.55 | 2 | 116.1 | 40.8 | 33.3 | 26.2 |
| 1 −2 1 | 3.4278 | 25.97 | 2 | 51.0 | 7.6 | 28.2 | 18.2 |
| 0 2 −2 | 3.3896 | 26.27 | 2 | 75.5 | 16.2 | 20.3 | 9.2 |
| 0 2 1 | 3.3741 | 26.39 | 2 | 114.0 | 36.7 | 38.6 | 33.0 |
| 2 0 −1 | 3.1244 | 28.55 | 2 | 99.7 | 23.8 | 29.2 | 16.2 |
| 0 1 3 | 3.1237 | 28.55 | 2 | 75.3 | 13.6 | 14.6 | 4.1 |
| 1 1 2 | 3.0993 | 28.78 | 2 | 113.1 | 30.1 | 29.8 | 16.7 |
| 1 −2 2 | 3.0682 | 29.08 | 2 | 65.9 | 10.0 | 12.0 | 2.7 |
| 1 2 −1 | 3.0154 | 29.60 | 2 | 64.7 | 9.3 | 5.9 | 0.6 |
| 2 0 −2 | 2.9386 | 30.39 | 2 | 76.5 | 12.3 | 14.1 | 3.4 |
| −1 2 2 | 2.9113 | 30.69 | 2 | 92.1 | 17.4 | 25.5 | 10.9 |
| 0 2 −3 | 2.9007 | 30.80 | 2 | 89.3 | 16.2 | 25.8 | 11.0 |
| 2 −1 1 | 2.8894 | 30.92 | 2 | 31.5 | 2.0 | 22.0 | 8.0 |
| 0 2 2 | 2.8846 | 30.98 | 2 | 66.0 | 8.7 | 12.1 | 2.4 |
| 1 2 −2 | 2.8819 | 31.01 | 2 | 81.2 | 13.2 | 28.0 | 12.8 |
| 2 0 1 | 2.8419 | 31.45 | 2 | 103.5 | 20.8 | 24.6 | 9.6 |
| 1 0 −4 | 2.7399 | 32.66 | 2 | 104.1 | 19.4 | 28.2 | 11.8 |
| 2 1 −1 | 2.7322 | 32.75 | 2 | 65.6 | 7.7 | 6.4 | 0.6 |
| 2 1 0 | 2.6653 | 33.60 | 2 | 42.0 | 3.0 | 24.1 | 8.2 |
| 2 −2 0 | 2.6624 | 33.64 | 2 | 87.8 | 13.0 | 23.6 | 7.8 |
| −2 2 1 | 2.6109 | 34.32 | 2 | 90.3 | 13.1 | 29.1 | 11.4 |
| 2 −1 2 | 2.5787 | 34.76 | 2 | 36.1 | 2.0 | 29.5 | 11.5 |
| 0 3 −1 | 2.5275 | 35.49 | 2 | 25.1 | 0.9 | 24.9 | 7.9 |
| 2 0 2 | 2.5113 | 35.73 | 2 | 63.2 | 5.9 | 32.9 | 13.6 |
| 1 −3 0 | 2.4957 | 35.96 | 2 | 9.2 | 0.1 | 30.2 | 11.3 |
| −1 2 3 | 2.4920 | 36.01 | 2 | 34.2 | 1.7 | 28.5 | 10.1 |
| 0 1 4 | 2.4787 | 36.21 | 2 | 42.5 | 2.6 | 31.7 | 12.3 |
| 2 1 1 | 2.4721 | 36.31 | 2 | 43.7 | 2.7 | 25.5 | 7.9 |
| −2 2 2 | 2.4372 | 36.85 | 2 | 23.6 | 0.8 | 43.1 | 22.0 |
| 2 1 −3 | 2.4365 | 36.86 | 2 | 67.6 | 6.3 | 38.8 | 17.9 |
| 1 2 2 | 2.3909 | 37.59 | 2 | 66.4 | 5.8 | 46.2 | 24.5 |
| 2 −2 2 | 2.3705 | 37.93 | 2 | 38.3 | 1.9 | 41.1 | 19.1 |
| 1 −3 2 | 2.3672 | 37.98 | 2 | 38.6 | 1.9 | 28.5 | 9.1 |
| 0 3 1 | 2.3479 | 38.30 | 2 | 52.6 | 3.5 | 27.8 | 8.6 |
| 1 2 −4 | 2.2980 | 39.17 | 2 | 51.5 | 3.2 | 32.2 | 11.0 |
| 1 −2 4 | 2.2555 | 39.94 | 2 | 8.0 | 0.1 | 28.2 | 8.1 |
| 2 −1 3 | 2.2529 | 39.99 | 2 | 70.8 | 5.8 | 46.4 | 22.1 |
| 1 0 −5 | 2.2359 | 40.30 | 2 | 48.9 | 2.7 | 49.1 | 24.3 |
| 2 2 −1 | 2.2292 | 40.43 | 2 | 68.4 | 5.2 | 37.9 | 14.4 |
| −2 2 3 | 2.2030 | 40.93 | 2 | 41.7 | 1.9 | 52.2 | 26.8 |
| 1 1 −5 | 2.2028 | 40.94 | 2 | 27.2 | 0.8 | 30.1 | 8.9 |
| 2 2 −2 | 2.2015 | 40.96 | 2 | 58.8 | 3.8 | 36.2 | 12.8 |
| −2 1 4 | 2.1962 | 41.07 | 2 | 77.3 | 6.5 | 29.7 | 8.6 |
| 2 1 −4 | 2.1835 | 41.32 | 2 | 90.2 | 8.7 | 29.6 | 8.5 |
| 1 −3 3 | 2.1746 | 41.49 | 2 | 54.2 | 3.1 | 43.8 | 18.4 |
| 2 2 0 | 2.1708 | 41.57 | 2 | 84.6 | 7.5 | 36.4 | 12.7 |
| 2 −3 1 | 2.1369 | 42.26 | 2 | 74.0 | 5.6 | 40.3 | 15.1 |
| −1 2 4 | 2.1315 | 42.37 | 2 | 95.5 | 9.2 | 39.5 | 14.4 |
| 2 −2 3 | 2.1297 | 42.41 | 2 | 91.7 | 8.5 | 57.3 | 30.3 |
| −2 3 1 | 2.1201 | 42.61 | 2 | 99.5 | 9.9 | 57.0 | 29.7 |
| 2 2 −3 | 2.0968 | 43.11 | 2 | 101.6 | 10.0 | 91.4 | 74.9 |
| 3 −1 0 | 2.0956 | 43.13 | 2 | 82.2 | 6.6 | 38.2 | 13.1 |
| 1 2 3 | 2.0912 | 43.23 | 2 | 78.0 | 5.9 | 73.3 | 48.0 |
| 0 2 −5 | 2.0825 | 43.42 | 2 | 27.6 | 0.7 | 37.0 | 12.1 |
| 0 2 4 | 2.0717 | 43.66 | 2 | 52.3 | 2.6 | 41.3 | 14.9 |
| −3 1 2 | 2.0585 | 43.95 | 2 | 91.4 | 7.8 | 50.9 | 22.4 |
| 3 0 0 | 2.0563 | 44.00 | 2 | 64.7 | 3.9 | 60.8 | 32.0 |
| 0 1 5 | 2.0451 | 44.25 | 2 | 64.8 | 3.8 | 30.4 | 7.9 |
| 2 2 1 | 2.0447 | 44.26 | 2 | 104.9 | 10.1 | 55.5 | 26.4 |
| 1 3 1 | 2.0426 | 44.31 | 2 | 77.2 | 5.4 | 30.5 | 7.9 |
| 2 −3 2 | 2.0357 | 44.47 | 2 | 88.1 | 7.0 | 39.2 | 13.1 |
| 1 −1 5 | 2.0338 | 44.51 | 2 | 96.8 | 8.5 | 61.0 | 31.5 |
| 1 2 −5 | 2.0084 | 45.11 | 2 | 112.0 | 11.0 | 56.4 | 26.4 |
| 1 0 5 | 1.9862 | 45.64 | 2 | 105.4 | 9.5 | 25.4 | 5.2 |
| −1 3 3 | 1.9843 | 45.69 | 2 | 102.7 | 9.0 | 53.8 | 23.4 |
| −2 2 4 | 1.9620 | 46.23 | 2 | 69.7 | 4.0 | 44.8 | 15.9 |
| 1 −3 4 | 1.9592 | 46.30 | 2 | 50.2 | 2.1 | 34.7 | 9.5 |
| 3 0 1 | 1.9591 | 46.31 | 2 | 90.1 | 6.7 | 65.5 | 34.0 |
| 3 0 −3 | 1.9591 | 46.31 | 2 | 74.1 | 4.5 | 48.1 | 18.3 |
| 2 2 −4 | 1.9440 | 46.69 | 2 | 66.8 | 3.6 | 41.6 | 13.5 |
| 1 3 −4 | 1.9206 | 47.29 | 2 | 121.9 | 11.7 | 48.4 | 17.9 |
| −3 2 2 | 1.9200 | 47.31 | 2 | 58.8 | 2.7 | 47.1 | 16.9 |
| 3 1 −2 | 1.9147 | 47.44 | 2 | 51.2 | 2.0 | 31.9 | 7.7 |
| 1 −4 1 | 1.9117 | 47.52 | 2 | 90.6 | 6.4 | 45.2 | 15.5 |
| 1 −4 0 | 1.9006 | 47.82 | 2 | 109.6 | 9.2 | 61.4 | 28.2 |
| 0 4 −1 | 1.8981 | 47.89 | 2 | 77.6 | 4.6 | 67.7 | 34.2 |
| 0 1 −6 | 1.8840 | 48.27 | 2 | 85.0 | 5.4 | 42.8 | 13.5 |
| 1 0 −6 | 1.8801 | 48.37 | 2 | 124.2 | 11.6 | 73.6 | 39.8 |
| 3 −1 2 | 1.8779 | 48.43 | 2 | 103.4 | 8.0 | 56.5 | 23.4 |
| 0 4 0 | 1.8695 | 48.67 | 2 | 77.7 | 4.5 | 68.4 | 34.0 |
| 1 −4 2 | 1.8684 | 48.70 | 2 | 98.3 | 7.1 | 37.0 | 10.0 |
| 0 0 6 | 1.8611 | 48.90 | 2 | 102.0 | 7.6 | 68.7 | 34.1 |
| −2 3 3 | 1.8566 | 49.03 | 2 | 92.7 | 6.2 | 42.1 | 12.8 |
| −1 4 1 | 1.8378 | 49.56 | 2 | 85.6 | 5.2 | 44.0 | 13.7 |
| 0 3 −5 | 1.8279 | 49.85 | 2 | 55.9 | 2.2 | 40.4 | 11.4 |
| 1 1 5 | 1.8228 | 50.00 | 2 | 18.8 | 0.2 | 37.2 | 9.6 |
| −3 2 3 | 1.8149 | 50.23 | 2 | 75.8 | 3.9 | 34.3 | 8.1 |
| 2 3 −2 | 1.8100 | 50.37 | 2 | 87.5 | 5.2 | 38.4 | 10.1 |
| 3 1 1 | 1.7982 | 50.73 | 2 | 135.2 | 12.3 | 67.6 | 31.0 |
| 0 2 −6 | 1.7946 | 50.84 | 2 | 136.6 | 12.5 | 68.3 | 31.5 |
| −3 3 1 | 1.7627 | 51.83 | 2 | 74.7 | 3.6 | 35.7 | 8.3 |
| 1 −3 5 | 1.7525 | 52.15 | 2 | 117.6 | 8.7 | 61.9 | 24.9 |
| 2 1 4 | 1.7450 | 52.39 | 2 | 107.8 | 7.3 | 44.6 | 12.8 |
| 3 1 −4 | 1.7444 | 52.41 | 2 | 70.7 | 3.1 | 36.1 | 8.4 |
| −2 2 5 | 1.7420 | 52.49 | 2 | 57.6 | 2.1 | 39.0 | 9.8 |
| 1 4 −1 | 1.7302 | 52.87 | 2 | 98.2 | 5.9 | 39.9 | 10.1 |
| 3 −1 3 | 1.7263 | 53.00 | 2 | 93.1 | 5.3 | 62.8 | 24.9 |
| 1 4 −2 | 1.7246 | 53.06 | 2 | 71.9 | 3.1 | 43.5 | 11.9 |
| 2 −4 2 | 1.7139 | 53.42 | 2 | 65.5 | 2.6 | 46.6 | 13.5 |
| 0 4 −4 | 1.6948 | 54.07 | 2 | 61.7 | 2.2 | 35.8 | 7.8 |
| 2 3 1 | 1.6890 | 54.27 | 2 | 104.3 | 6.3 | 43.8 | 11.7 |
| 0 4 2 | 1.6871 | 54.34 | 2 | 81.4 | 3.8 | 39.4 | 9.4 |
| 3 0 3 | 1.6742 | 54.79 | 2 | 75.1 | 3.2 | 39.5 | 9.3 |
| 3 0 −5 | 1.6741 | 54.79 | 2 | 111.4 | 7.0 | 42.1 | 10.6 |
| 2 0 5 | 1.6689 | 54.98 | 2 | 58.6 | 1.9 | 36.9 | 8.1 |
| −2 4 2 | 1.6576 | 55.38 | 2 | 96.8 | 5.2 | 41.1 | 10.0 |
| 0 0 7 | 1.5953 | 57.75 | 2 | 59.8 | 1.8 | 43.6 | 10.5 |
| −4 1 1 | 1.5941 | 57.79 | 2 | 95.3 | 4.5 | 52.0 | 14.9 |
| −4 1 2 | 1.5804 | 58.34 | 2 | 55.6 | 1.5 | 39.8 | 8.6 |
| 0 4 −5 | 1.5738 | 58.61 | 2 | 98.4 | 4.7 | 51.5 | 14.3 |
| −4 1 3 | 1.5372 | 60.15 | 2 | 101.4 | 4.7 | 49.8 | 12.8 |
| 2 0 −7 | 1.5371 | 60.15 | 2 | 112.9 | 5.8 | 65.2 | 22.0 |
| 3 −4 1 | 1.5368 | 60.16 | 2 | 77.2 | 2.7 | 41.9 | 9.1 |
| 3 0 −6 | 1.5268 | 60.60 | 2 | 43.7 | 0.9 | 41.5 | 8.8 |
| −3 3 4 | 1.5227 | 60.78 | 2 | 51.7 | 1.2 | 45.0 | 10.3 |
| 2 −1 6 | 1.5194 | 60.93 | 2 | 90.4 | 3.6 | 61.2 | 19.0 |
| 4 0 1 | 1.4910 | 62.21 | 2 | 34.4 | 0.5 | 45.0 | 9.9 |
| 2 4 0 | 1.4707 | 63.17 | 2 | 76.6 | 2.4 | 45.7 | 10.1 |
| −2 4 4 | 1.4556 | 63.90 | 2 | 92.9 | 3.4 | 48.5 | 11.2 |
| 4 1 0 | 1.4527 | 64.05 | 2 | 93.6 | 3.5 | 61.4 | 17.8 |
| 0 4 −6 | 1.4504 | 64.16 | 2 | 96.6 | 3.7 | 56.6 | 15.1 |
| 0 5 1 | 1.4497 | 64.19 | 2 | 85.4 | 2.9 | 43.6 | 9.0 |
| 3 −1 5 | 1.4320 | 65.08 | 2 | 63.7 | 1.6 | 43.8 | 8.8 |
| 1 1 −8 | 1.4280 | 65.29 | 2 | 15.9 | 0.1 | 41.7 | 8.0 |
| 3 3 −4 | 1.4258 | 65.40 | 2 | 32.3 | 0.4 | 42.0 | 8.1 |
| −1 4 5 | 1.3691 | 68.47 | 2 | 96.1 | 3.2 | 62.5 | 16.8 |
| −1 1 8 | 1.3622 | 68.87 | 2 | 50.8 | 0.9 | 45.1 | 8.7 |
| 3 −5 0 | 1.3481 | 69.69 | 2 | 86.2 | 2.5 | 54.0 | 12.3 |

### Limits

As a test, six supercells were drawn from the harmonic phonons' own distribution of displacements, with zero-point motion. This is the rms force that the harmonic constants miss in them, as a share of the whole, at the first of 100, 300 and 600 K where it passes 40%. The test's supercell is smaller than the phonons', and has harmonic constants of its own. A large share need not shift an element's mean frequency much.

| T (K) | All atoms of S73 | F | Si | Se | Y |
| --- | --- | --- | --- | --- | --- |
| 300 | 44% | 46% | 26% | 54% | 31% |

Texture, absorption, anomalous scattering and diffuse scattering are left out. With the force constants interpolated between the supercell's own wave vectors, S73 has imaginary modes down to 0.40i THz, which are left out of any sum that meets them. At q = (0, 0, 1/2) in the conventional cell's reciprocal axes, interpolation gives 0.40i THz, and a supercell that holds that wave vector gives 0.41 THz. So that mode is an artefact of the interpolation. False softness tends to overstate the atoms' thermal motion, and makes other values that hang on the lowest modes less sure. In S73 44% of the rms force at 300 K isn't harmonic, so its values at that temperature and above are rough. No separate long-range electric term is added to the phonons, so the splitting of longitudinal from transverse optical modes is missing at Γ and rough near it.

## Local structure and the atoms' vibrations of polymorph S73

The phonons here are calculated in the learned interatomic potential that was used for the structure search.

Total scattering and X-ray absorption fine structure see distances between atoms, blurred by vibration. Neighbours tend to move together, so the blur is less than their separate motions would give. For two atoms joined by the unit vector d, the mean square relative displacement is σ² = d·U₁·d + d·U₂·d − 2⟨(d·u₁)(d·u₂)⟩, where U is an atom's own mean square displacement and the last term is summed over all the phonons with their phases.

### Polymorph S73

The phonons are the learned potential's, from a supercell of 2888 atoms and a mesh of 10×8×6 wave vectors. Distances are those of its static structure, with no thermal expansion.

#### Near contacts

Each row is a set of contacts that symmetry makes equal, in the first shell of its two elements. Two elements are listed if their shortest distance is within 1.25 times the larger of their nearest-neighbour distances. A shell ends at the widest gap in their distances that begins within 1.35 times the shortest. σ² is in Å². The last column is the share of the two atoms' separate motion at 300 K that their moving together removes.

| Pair | Length (Å) | In the primitive cell | σ² at 20 K | σ² at 100 K | σ² at 200 K | σ² at 300 K | σ² at 450 K | σ² at 600 K | Correlation |
| --- | --- | --- | --- | --- | --- | --- | --- | --- | --- |
| Si–F | 1.581 | 1 | 0.0016 | 0.0016 | 0.0017 | 0.0017 | 0.0019 | 0.0022 | 97% |
| Si–F | 1.583 | 1 | 0.0017 | 0.0017 | 0.0017 | 0.0017 | 0.0019 | 0.0022 | 96% |
| Si–F | 1.591 | 1 | 0.0017 | 0.0017 | 0.0017 | 0.0018 | 0.0020 | 0.0022 | 97% |
| Si–F | 1.636 | 1 | 0.0019 | 0.0020 | 0.0020 | 0.0022 | 0.0025 | 0.0029 | 93% |
| Si–F | 1.637 | 1 | 0.0020 | 0.0020 | 0.0020 | 0.0021 | 0.0025 | 0.0029 | 95% |
| Si–F | 1.672 | 1 | 0.0021 | 0.0022 | 0.0022 | 0.0024 | 0.0029 | 0.0035 | 92% |
| Si–F | 1.681 | 1 | 0.0022 | 0.0022 | 0.0023 | 0.0025 | 0.0030 | 0.0036 | 82% |
| Si–F | 1.685 | 1 | 0.0022 | 0.0022 | 0.0023 | 0.0025 | 0.0030 | 0.0035 | 89% |
| Si–F | 1.688 | 1 | 0.0022 | 0.0022 | 0.0023 | 0.0025 | 0.0030 | 0.0036 | 88% |
| Si–F | 1.689 | 1 | 0.0022 | 0.0023 | 0.0024 | 0.0026 | 0.0031 | 0.0037 | 81% |
| Si–F | 1.690 | 1 | 0.0022 | 0.0023 | 0.0023 | 0.0026 | 0.0030 | 0.0036 | 81% |
| Si–F | 1.692 | 1 | 0.0022 | 0.0023 | 0.0024 | 0.0026 | 0.0031 | 0.0037 | 94% |
| Si–F | 1.703 | 1 | 0.0025 | 0.0025 | 0.0026 | 0.0029 | 0.0036 | 0.0043 | 92% |
| Si–F | 1.704 | 1 | 0.0024 | 0.0024 | 0.0025 | 0.0028 | 0.0034 | 0.0041 | 86% |
| Si–F | 1.707 | 1 | 0.0024 | 0.0024 | 0.0025 | 0.0028 | 0.0033 | 0.0040 | 81% |
| Si–F | 1.715 | 1 | 0.0025 | 0.0025 | 0.0027 | 0.0030 | 0.0036 | 0.0044 | 92% |
| Si–F | 1.730 | 1 | 0.0026 | 0.0027 | 0.0028 | 0.0032 | 0.0040 | 0.0049 | 84% |
| Se–F | 1.661 | 1 | 0.0014 | 0.0014 | 0.0014 | 0.0015 | 0.0017 | 0.0020 | 97% |
| Se–F | 1.663 | 1 | 0.0014 | 0.0014 | 0.0014 | 0.0015 | 0.0017 | 0.0020 | 98% |
| Se–F | 1.666 | 1 | 0.0014 | 0.0014 | 0.0015 | 0.0015 | 0.0017 | 0.0020 | 97% |
| Se–F | 1.674 | 1 | 0.0015 | 0.0015 | 0.0015 | 0.0016 | 0.0018 | 0.0021 | 97% |
| Se–F | 1.675 | 1 | 0.0015 | 0.0015 | 0.0015 | 0.0016 | 0.0018 | 0.0021 | 97% |
| Se–F | 1.681 | 1 | 0.0015 | 0.0015 | 0.0015 | 0.0016 | 0.0019 | 0.0022 | 97% |
| Se–F | 1.712 | 1 | 0.0016 | 0.0016 | 0.0017 | 0.0018 | 0.0021 | 0.0025 | 96% |
| Se–F | 1.716 | 1 | 0.0017 | 0.0017 | 0.0017 | 0.0019 | 0.0022 | 0.0027 | 95% |
| Se–F | 1.727 | 1 | 0.0017 | 0.0017 | 0.0018 | 0.0019 | 0.0022 | 0.0027 | 95% |
| Se–F | 1.943 | 1 | 0.0028 | 0.0030 | 0.0035 | 0.0044 | 0.0059 | 0.0076 | 88% |
| Se–F | 1.978 | 1 | 0.0029 | 0.0032 | 0.0039 | 0.0049 | 0.0067 | 0.0086 | 88% |
| Se–F | 2.052 | 1 | 0.0037 | 0.0043 | 0.0059 | 0.0079 | 0.0112 | 0.0146 | 79% |
| Y–F | 2.149 | 1 | 0.0026 | 0.0027 | 0.0031 | 0.0038 | 0.0050 | 0.0064 | 79% |
| Y–F | 2.174 | 1 | 0.0028 | 0.0029 | 0.0034 | 0.0042 | 0.0057 | 0.0073 | 84% |
| Y–F | 2.215 | 1 | 0.0032 | 0.0035 | 0.0045 | 0.0058 | 0.0080 | 0.0104 | 82% |
| Y–F | 2.237 | 1 | 0.0027 | 0.0030 | 0.0039 | 0.0051 | 0.0070 | 0.0090 | 86% |
| Y–F | 2.241 | 1 | 0.0027 | 0.0029 | 0.0037 | 0.0047 | 0.0065 | 0.0083 | 76% |
| Y–F | 2.249 | 1 | 0.0026 | 0.0029 | 0.0038 | 0.0048 | 0.0066 | 0.0085 | 64% |
| Y–F | 2.252 | 1 | 0.0028 | 0.0031 | 0.0040 | 0.0052 | 0.0071 | 0.0092 | 68% |
| Y–F | 2.255 | 1 | 0.0027 | 0.0030 | 0.0039 | 0.0050 | 0.0069 | 0.0089 | 67% |
| Y–F | 2.268 | 1 | 0.0036 | 0.0041 | 0.0056 | 0.0075 | 0.0106 | 0.0138 | 74% |
| Y–F | 2.290 | 1 | 0.0038 | 0.0044 | 0.0060 | 0.0080 | 0.0113 | 0.0148 | 66% |
| Y–F | 2.298 | 1 | 0.0034 | 0.0038 | 0.0049 | 0.0065 | 0.0091 | 0.0118 | 81% |
| Y–F | 2.301 | 1 | 0.0034 | 0.0037 | 0.0048 | 0.0063 | 0.0088 | 0.0115 | 71% |
| Y–F | 2.314 | 1 | 0.0029 | 0.0034 | 0.0047 | 0.0062 | 0.0087 | 0.0113 | 54% |
| Y–F | 2.325 | 1 | 0.0032 | 0.0038 | 0.0053 | 0.0070 | 0.0099 | 0.0129 | 70% |
| Y–F | 2.389 | 1 | 0.0042 | 0.0050 | 0.0072 | 0.0098 | 0.0140 | 0.0183 | 70% |
| Y–F | 2.408 | 1 | 0.0042 | 0.0050 | 0.0073 | 0.0100 | 0.0143 | 0.0188 | 59% |

Where a shell is narrow, a measurement sees its thermal σ² and the static variance of its lengths added together. By kind, and split at any gap of over 0.2 Å, these are:

| Pair | Contacts in the primitive cell | Mean length (Å) | Static variance (Å²) | Thermal σ² at 20 K (Å²) | At 300 K | Range of lengths (Å) | Range of σ² at 300 K |
| --- | --- | --- | --- | --- | --- | --- | --- |
| Si–F | 17 | 1.670 | 0.0021 | 0.0022 | 0.0025 | 1.581 to 1.730 | 0.0017 to 0.0032 |
| Se–F from 1.66 Å | 9 | 1.686 | 0.0006 | 0.0015 | 0.0017 | 1.661 to 1.727 | 0.0015 to 0.0019 |
| Se–F from 1.94 Å | 3 | 1.991 | 0.0021 | 0.0031 | 0.0057 | 1.943 to 2.052 | 0.0044 to 0.0079 |
| Y–F | 16 | 2.273 | 0.0044 | 0.0032 | 0.0063 | 2.149 to 2.408 | 0.0038 to 0.0100 |

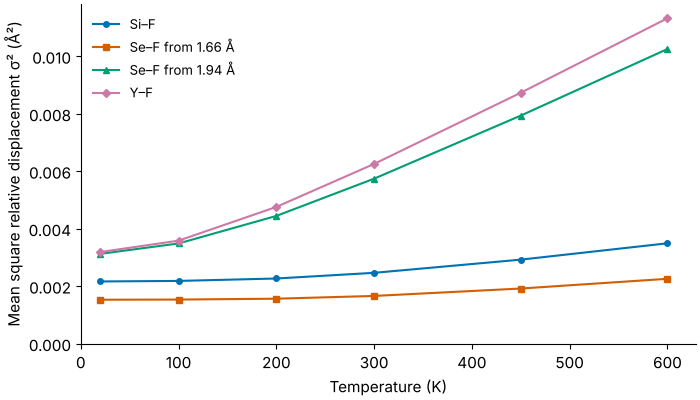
The mean σ² of each kind of near contact in S73. A stiff bond has a small value that rises slowly.

#### Pair distribution

Every pair within 13.5 Å adds a Gaussian of variance σ² at its distance. With ρᵢⱼ(r) the pairs of two elements per Å and per atom, each counted from both of its atoms, ρ the atoms per Å³ and w an element's weight, G(r) = Σ wᵢ·wⱼ·ρᵢⱼ(r)/(⟨w⟩²·r) − 4πr·ρ. Here ρ = 1/14.129. For X-rays w is taken as the atomic number, and for neutrons it is the natural element's scattering length in pymatgen's table. At 300 K, in 1/Å²:

| r (Å) | X-rays | neutrons |
| --- | --- | --- |
| 1.20 | −1.07 | −1.07 |
| 1.30 | −1.16 | −1.16 |
| 1.40 | −1.25 | −1.25 |
| 1.50 | −1.23 | −1.24 |
| 1.60 | 0.81 | 0.47 |
| 1.70 | 4.68 | 3.41 |
| 1.80 | −0.96 | −1.08 |
| 1.90 | −1.23 | −1.36 |
| 2.00 | −1.09 | −1.28 |
| 2.10 | −0.82 | −1.18 |
| 2.20 | 1.03 | 0.22 |
| 2.30 | 2.31 | 2.61 |
| 2.40 | 1.38 | 2.97 |
| 2.50 | −0.31 | 0.77 |
| 2.60 | −0.83 | 0.03 |
| 2.70 | −0.71 | 0.34 |
| 2.80 | −0.78 | 0.23 |
| 2.90 | −1.09 | −0.28 |
| 3.00 | −1.37 | −0.70 |
| 3.10 | −1.55 | −0.99 |
| 3.20 | −1.39 | −1.08 |
| 3.30 | −1.27 | −0.87 |
| 3.40 | −1.09 | −0.70 |
| 3.50 | −1.20 | −1.03 |
| 3.60 | −0.98 | −0.97 |
| 3.70 | −0.49 | −0.73 |
| 3.80 | 0.48 | −0.49 |
| 3.90 | 1.49 | −0.15 |
| 4.00 | 1.75 | 0.15 |
| 4.10 | 1.72 | 0.48 |
| 4.20 | 1.20 | 0.66 |
| 4.30 | 0.83 | 0.75 |
| 4.40 | 0.80 | 0.75 |
| 4.50 | 0.87 | 0.76 |
| 4.60 | 0.72 | 0.76 |
| 4.70 | 0.39 | 0.71 |
| 4.80 | 0.10 | 0.63 |
| 4.90 | −0.18 | 0.45 |
| 5.00 | −0.45 | 0.18 |
| 5.10 | −0.63 | −0.10 |
| 5.20 | −0.62 | −0.32 |
| 5.30 | −0.59 | −0.46 |
| 5.40 | −0.49 | −0.41 |
| 5.50 | −0.02 | −0.20 |
| 5.60 | 0.19 | −0.10 |
| 5.70 | −0.27 | −0.28 |
| 5.80 | −0.47 | −0.33 |
| 5.90 | −0.14 | −0.11 |
| 6.00 | 0.24 | 0.13 |
| 6.10 | 0.43 | 0.26 |
| 6.20 | 0.79 | 0.43 |
| 6.30 | 0.96 | 0.49 |
| 6.40 | 0.57 | 0.28 |
| 6.50 | 0.04 | −0.02 |
| 6.60 | −0.27 | −0.15 |
| 6.70 | −0.40 | −0.14 |
| 6.80 | −0.41 | −0.12 |
| 6.90 | −0.37 | −0.14 |
| 7.00 | −0.42 | −0.22 |
| 7.10 | −0.51 | −0.34 |
| 7.20 | −0.49 | −0.40 |
| 7.30 | −0.34 | −0.38 |
| 7.40 | −0.22 | −0.32 |
| 7.50 | −0.04 | −0.16 |
| 7.60 | 0.43 | 0.17 |
| 7.70 | 0.70 | 0.39 |
| 7.80 | 0.28 | 0.32 |
| 7.90 | −0.06 | 0.21 |
| 8.00 | −0.14 | 0.13 |

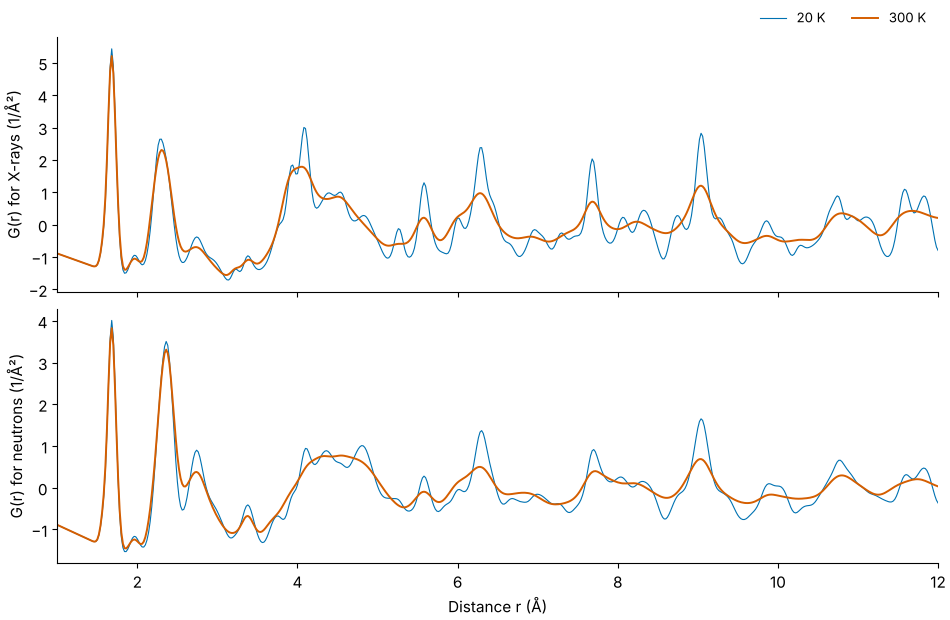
The reduced pair distribution function of S73 at 20 and 300 K, weighted for X-rays and for neutrons. The peaks' widths come from harmonic vibration alone, with no instrument's blur.

#### Kinetic energies and isotopes

An atom's kinetic energy K is half of its share of every mode's energy, and its mean force constant is its mass times its mean square angular frequency. K exceeds the classical 3kT/2 by an amount that, when hot, goes as the force constant over the mass, so among one element's sites the stiffest draws the heavy isotopes most. Modes too soft to count elsewhere are given their classical energy here. For a nominal isotope one unit heavier than the element's mean mass m, whether or not it has one, ln β = (K/kT − 3/2)/(m + 1), to first order in the mass. For the first site below at 300 K that is (49.860/25.852 − 1.5)/(19.00 + 1) = 21.44×10⁻³. Between two phases at equilibrium the difference of their 1000 ln β is the vibrational part of the fractionation, per thousand. In the heaviest elements the nucleus's size matters more.

| Element | Atoms | Nearest neighbour (Å) | K at 20 K (meV) | K at 300 K | K at 600 K | Force constant (N/m) | 1000 ln β at 300 K | At 600 K |
| --- | --- | --- | --- | --- | --- | --- | --- | --- |
| F | 1 | 1.712 | 30.583 | 49.860 | 83.649 | 190 | 21.44 | 5.89 |
| F | 1 | 1.727 | 28.468 | 48.901 | 83.087 | 172 | 19.58 | 5.35 |
| F | 1 | 2.149 | 28.318 | 46.354 | 81.516 | 121 | 14.65 | 3.83 |
| F | 1 | 1.943 | 25.160 | 45.414 | 81.031 | 106 | 12.84 | 3.36 |
| F | 1 | 1.663 | 33.084 | 51.636 | 84.755 | 227 | 24.87 | 6.96 |
| F | 1 | 1.583 | 33.193 | 51.944 | 85.045 | 238 | 25.47 | 7.24 |
| F | 1 | 1.666 | 33.837 | 51.869 | 84.861 | 230 | 25.32 | 7.06 |
| F | 1 | 1.637 | 33.731 | 50.764 | 84.135 | 206 | 23.18 | 6.36 |
| F | 1 | 1.688 | 35.793 | 51.094 | 84.208 | 206 | 23.82 | 6.43 |
| F | 1 | 1.692 | 36.350 | 51.372 | 84.355 | 211 | 24.36 | 6.58 |
| F | 1 | 1.672 | 35.680 | 51.313 | 84.367 | 212 | 24.24 | 6.59 |
| F | 1 | 1.636 | 33.924 | 50.926 | 84.240 | 209 | 23.50 | 6.46 |
| F | 1 | 1.703 | 30.868 | 49.016 | 83.053 | 170 | 19.80 | 5.32 |
| F | 1 | 1.716 | 30.048 | 49.441 | 83.392 | 182 | 20.63 | 5.64 |
| F | 1 | 1.674 | 33.177 | 51.417 | 84.577 | 221 | 24.45 | 6.79 |
| F | 1 | 1.661 | 34.340 | 52.349 | 85.160 | 240 | 26.25 | 7.35 |
| F | 1 | 1.681 | 32.566 | 50.928 | 84.285 | 211 | 23.50 | 6.51 |
| F | 1 | 1.675 | 31.863 | 50.903 | 84.306 | 212 | 23.45 | 6.53 |
| F | 1 | 1.978 | 25.075 | 45.339 | 80.990 | 105 | 12.69 | 3.32 |
| F | 1 | 1.591 | 33.079 | 51.827 | 84.950 | 235 | 25.24 | 7.15 |
| F | 1 | 1.715 | 32.120 | 49.582 | 83.372 | 180 | 20.90 | 5.62 |
| F | 1 | 1.581 | 33.192 | 52.178 | 85.207 | 244 | 25.92 | 7.40 |
| F | 1 | 1.681 | 33.734 | 50.208 | 83.742 | 192 | 22.11 | 5.98 |
| F | 1 | 1.730 | 33.216 | 49.337 | 83.186 | 174 | 20.42 | 5.44 |
| F | 1 | 1.704 | 33.287 | 49.631 | 83.376 | 180 | 20.99 | 5.63 |
| F | 1 | 1.707 | 34.137 | 50.186 | 83.688 | 190 | 22.07 | 5.93 |
| F | 1 | 2.052 | 24.397 | 44.618 | 80.584 | 92 | 11.30 | 2.93 |
| F | 1 | 1.685 | 34.528 | 50.710 | 84.025 | 201 | 23.08 | 6.26 |
| F | 1 | 1.689 | 34.593 | 50.721 | 84.020 | 201 | 23.10 | 6.25 |
| F | 1 | 1.690 | 33.935 | 50.388 | 83.844 | 195 | 22.46 | 6.08 |
| Si | 1 | 1.637 | 54.556 | 64.213 | 91.976 | 675 | 33.83 | 9.59 |
| Si | 1 | 1.581 | 55.470 | 66.648 | 93.922 | 781 | 37.07 | 10.88 |
| Si | 1 | 1.636 | 53.584 | 63.434 | 91.503 | 653 | 32.79 | 9.27 |
| Se | 1 | 1.666 | 24.806 | 47.533 | 82.399 | 631 | 4.23 | 1.17 |
| Se | 1 | 1.674 | 24.986 | 47.596 | 82.443 | 637 | 4.27 | 1.18 |
| Se | 1 | 1.661 | 24.538 | 47.525 | 82.429 | 637 | 4.23 | 1.18 |
| Y | 1 | 2.174 | 19.008 | 42.547 | 79.504 | 278 | 1.62 | 0.42 |
| Y | 1 | 2.149 | 18.235 | 42.287 | 79.367 | 258 | 1.51 | 0.39 |

### Limits

As a test, six supercells were drawn from the harmonic phonons' own distribution of displacements, with zero-point motion. This is the rms force that the harmonic constants miss in them, as a share of the whole, at the first of 100, 300 and 600 K where it passes 40%. The test's supercell is smaller than the phonons', and has harmonic constants of its own. A large share need not shift an element's mean frequency much.

| T (K) | All atoms of S73 | F | Si | Se | Y |
| --- | --- | --- | --- | --- | --- |
| 300 | 44% | 46% | 26% | 54% | 31% |

The motion is harmonic, so the peaks are symmetric. These values have no error bar of their own. With the force constants interpolated between the supercell's own wave vectors, S73 has imaginary modes down to 0.40i THz, which are left out of any sum that meets them. At q = (0, 0, 1/2) in the conventional cell's reciprocal axes, interpolation gives 0.40i THz, and a supercell that holds that wave vector gives 0.41 THz. So that mode is an artefact of the interpolation. False softness tends to overstate the atoms' thermal motion, and makes other values that hang on the lowest modes less sure. In S73 44% of the rms force at 300 K isn't harmonic, so its values at that temperature and above are rough. No separate long-range electric term is added to the phonons, so the splitting of longitudinal from transverse optical modes is missing at Γ and rough near it.

## Optical properties of Y2Si3Se3F30 in polymorph S73

It is one ordered structure, in space group P1.

#### Set-up

The cell has 38 atoms, and these vectors in Å, which fix the axes x, y and z and all fractional coordinates: a₁ = (6.2873, 0.0011, -0.0023); a₂ = (-1.3598, 7.5764, -0.0139); a₃ = (-1.8031, -1.8929, 11.1351). The ground state is that of r²SCAN+rVV10 in VASP, at 600 eV on a 4×3×2 mesh, with 262 valence electrons.

```
       N       E                     dE             d eps       ncg     rms          rms(c)
DAV:   1    -0.307263387030E+03   -0.30726E+03   -0.62422E+00  6710   0.176E+01    0.433E+00
DAV:   2    -0.307144912825E+03    0.11847E+00   -0.74928E-01  7020   0.609E+00    0.305E+00
DAV:   3    -0.307135078024E+03    0.98348E-02   -0.99229E-02  6890   0.163E+00    0.143E+00
DAV:   4    -0.307133507591E+03    0.15704E-02   -0.19307E-02  7150   0.108E+00    0.506E-01
DAV:   5    -0.307131429421E+03    0.20782E-02   -0.40136E-03  7320   0.489E-01    0.142E-01
DAV:   6    -0.307131287025E+03    0.14240E-03   -0.19712E-03  7260   0.256E-01    0.113E-01
DAV:   7    -0.307131075829E+03    0.21120E-03   -0.34378E-04  7920   0.205E-01    0.298E-02
DAV:   8    -0.307131052126E+03    0.23703E-04   -0.31464E-04  7200   0.106E-01    0.327E-02
DAV:   9    -0.307131024522E+03    0.27604E-04   -0.37742E-05  4940   0.594E-02    0.229E-02
DAV:  10    -0.307131026527E+03   -0.20052E-05   -0.26624E-05  4180   0.487E-02
   1 F= -.30713103E+03 E0= -.30713103E+03  d E =-.135958E-33
```

Its density was then held while many empty bands were found on other meshes. ε₂ is the sum of the squared dipoles of all the vertical transitions at each energy, integrated by tetrahedra, and ε₁ follows from it by the Kramers–Kronig relation. This treats electrons and holes as independent, so it has no excitons, no local fields and no transitions that need a phonon. These are the optical run's main settings.

```
ENCUT = 600
NBANDS = 289
ISMEAR = -5
SIGMA = 0.03
METAGGA = R2SCAN
LUSE_VDW = True
BPARAM = 11.95
CPARAM = 0.0093
ICHARG = 11
LOPTICS = True
OMEGAMAX = 120
NEDOS = 12001
CSHIFT = 1e-06
```

#### Convergence

On the 3×3×2 mesh VASP's real part begins with the static tensor:

```
  frequency dependent      REAL DIELECTRIC FUNCTION (independent particle, no local field effects) density-density
     E(ev)        X           Y           Z          XY          YZ          ZX
    0.000000    2.113230    2.133429    2.196307   -0.027899   -0.047798   -0.024027
```

On the 4×4×3 mesh VASP's real part begins with the static tensor:

```
  frequency dependent      REAL DIELECTRIC FUNCTION (independent particle, no local field effects) density-density
     E(ev)        X           Y           Z          XY          YZ          ZX
    0.000000    2.108675    2.126953    2.188157   -0.026775   -0.045254   -0.024540
```

| Mesh | Distinct points | Bands | Complete to (eV) | Least direct gap (eV) | ε₁(0) along x | Along y | Along z | Mean |
| --- | --- | --- | --- | --- | --- | --- | --- | --- |
| 3×3×2 | 10 | 300 | 30.2 | 5.799 | 2.113 | 2.133 | 2.196 | 2.148 |
| 4×4×3 | 26 | 300 | 29.89 | 5.769 | 2.109 | 2.127 | 2.188 | 2.141 |

A run is complete up to its top band's lowest level, measured from the valence top. VASP rounds the number of bands up to suit its processors, so two meshes can have unlike numbers. The finer mesh is the one used from here on. As a check, the static limit was also summed directly from the dipoles at the mesh's points, as ε = 1 + (8π e²/V) Σ w r²/ΔE, where r² is the squared dipole as a mean over x, y and z, with e² = 14.400 eV Å, V = 530.24 Å³ and w each point's weight with its spins. That gives 2.139, against 2.141 from VASP. Up to 27 eV, where both runs are complete, this sum is 2.050 on the coarser mesh and 2.050 on the finer. The table shows how this sum and the oscillator strengths build up with the transitions' energy.

| Up to (eV) | ε₁(0) so far | Electrons' worth of strength |
| --- | --- | --- |
| 6 | 1.015 | 0.20 |
| 7 | 1.077 | 1.21 |
| 8 | 1.189 | 3.58 |
| 9 | 1.281 | 6.09 |
| 10 | 1.357 | 8.73 |
| 11 | 1.439 | 12.23 |
| 12 | 1.526 | 16.63 |
| 13 | 1.591 | 20.55 |
| 14 | 1.642 | 24.13 |
| 16 | 1.709 | 29.91 |
| 18 | 1.782 | 38.12 |
| 20 | 1.864 | 49.39 |
| 22 | 1.943 | 62.92 |
| 24 | 1.996 | 73.61 |
| 26 | 2.034 | 82.75 |
| 28 | 2.071 | 93.02 |
| 30 | 2.111 | 105.91 |
| all | 2.139 | 118.23 |

A complete set of bands would give about the cell's 262 electrons, so 144 are missing, all in transitions above 29.89 eV. One electron's strength at the energy ΔE adds (4π e² ħ²/mV)/ΔE² = 2.60 eV²/ΔE² to the static permittivity. So the permittivity here is too low, by at most 144 × 2.60/29.89² = 0.42, and by less as far as those transitions lie higher.

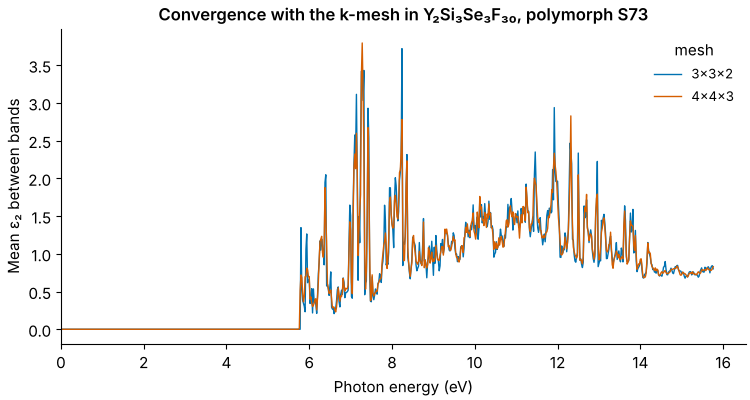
The mean ε₂ of transitions between bands on each k-mesh, as calculated, with no shift and no further smoothing.

#### The gap

The band edges were sought on the finer mesh and in a further run at the held density, at Γ and at the band edges' own points. These are VASP's levels in eV round the gap, where the edges and the least direct gap lie.

```
 k-point    20 :       0.2500    0.5000    0.3333
  band No.  band energies     occupation
    130      -2.2235      2.00000
    131      -2.0790      2.00000
    132       3.7481      0.00000
    133       3.8538      0.00000
 k-point     3 :       0.5000    0.0000    0.5000
  band No.  band energies     occupation
    130      -2.2018      2.00000
    131      -2.1071      2.00000
    132       3.6717      0.00000
    133       3.8217      0.00000
 k-point     1 :       0.5000    0.5000    0.3333
  band No.  band energies     occupation
    130      -2.2120      2.00000
    131      -2.0842      2.00000
    132       3.6844      0.00000
    133       3.8172      0.00000
```

So r²SCAN+rVV10 has the valence top at (0.25, 0.5, 0.333) and the conduction bottom at (0.5, 0, 0.5), and its gap is 3.6717 − (-2.0790) = 5.751 eV. The least direct gap is 5.769 eV, at (0.5, 0.5, 0.333).

A semilocal functional tends to make gaps too narrow, so the levels were calculated again in the hybrid HSE06. A gap needs fewer k-points than a spectrum does. It was run at 500 eV on a 2×2×2 mesh, with the band edges' own points added at no weight where the mesh lacks them. r²SCAN was run first with the same settings and no rVV10, to give the starting orbitals and a gap to compare with.

```
 k-point     7 :       0.0000    0.5000    0.5000
  band No.  band energies     occupation
    130      -2.2336      2.00000
    131      -2.0805      2.00000
    132       3.8235      0.00000
    133       3.9371      0.00000
 k-point     6 :       0.5000    0.0000    0.5000
  band No.  band energies     occupation
    130      -2.2020      2.00000
    131      -2.1092      2.00000
    132       3.6811      0.00000
    133       3.8287      0.00000
 k-point     8 :       0.5000    0.5000    0.5000
  band No.  band energies     occupation
    130      -2.2137      2.00000
    131      -2.0864      2.00000
    132       3.6926      0.00000
    133       3.8248      0.00000
```

Its gap is 3.6811 − (-2.0805) = 5.762 eV, and its least direct gap among these few points 5.779 eV. The hybrid then took these settings and cycles.

```
ENCUT = 500
NBANDS = 144
GGA = PE
LHFCALC = True
HFSCREEN = 0.20787
PRECFOCK = Fast
```

```
       N       E                     dE             d eps       ncg     rms          rms(c)
DAV:   1    -0.254568426705E+03   -0.25457E+03   -0.28635E+00  3312   0.989E+00    0.323E+00
DAV:   2    -0.254597459090E+03   -0.29032E-01   -0.20504E-01  3714   0.216E+00    0.240E+00
DAV:   3    -0.254589088634E+03    0.83705E-02   -0.14057E-02  3774   0.610E-01    0.181E+00
DAV:   4    -0.254584789822E+03    0.42988E-02   -0.47418E-03  2616   0.351E-01    0.134E+00
DAV:   5    -0.254583001129E+03    0.17887E-02   -0.29467E-03  2400   0.230E-01    0.101E+00
DAV:   6    -0.254582215565E+03    0.78556E-03   -0.11650E-03  1770   0.194E-01    0.764E-01
DAV:   7    -0.254581862304E+03    0.35326E-03   -0.83195E-04  1458   0.167E-01
   1 F= -.25458186E+03 E0= -.25458186E+03  d E =-.616107E-41
```

These are its levels at every point that was run.

```
 k-point     1 :       0.0000    0.0000    0.0000
  band No.  band energies     occupation
    130      -3.0934      2.00000
    131      -2.8844      2.00000
    132       4.2908      0.00000
    133       4.3876      0.00000
 k-point     2 :       0.5000    0.0000    0.0000
  band No.  band energies     occupation
    130      -3.0546      2.00000
    131      -2.9006      2.00000
    132       4.1207      0.00000
    133       4.2909      0.00000
 k-point     3 :       0.0000    0.5000    0.0000
  band No.  band energies     occupation
    130      -3.0726      2.00000
    131      -2.8747      2.00000
    132       4.2942      0.00000
    133       4.3965      0.00000
 k-point     4 :       0.5000    0.5000    0.0000
  band No.  band energies     occupation
    130      -3.0523      2.00000
    131      -2.8736      2.00000
    132       4.1313      0.00000
    133       4.2885      0.00000
 k-point     5 :       0.0000    0.0000    0.5000
  band No.  band energies     occupation
    130      -3.0890      2.00000
    131      -2.8848      2.00000
    132       4.2914      0.00000
    133       4.3883      0.00000
 k-point     6 :       0.5000    0.0000    0.5000
  band No.  band energies     occupation
    130      -3.0525      2.00000
    131      -2.8998      2.00000
    132       4.1182      0.00000
    133       4.2922      0.00000
 k-point     7 :       0.0000    0.5000    0.5000
  band No.  band energies     occupation
    130      -3.0727      2.00000
    131      -2.8710      2.00000
    132       4.2858      0.00000
    133       4.4036      0.00000
 k-point     8 :       0.5000    0.5000    0.5000
  band No.  band energies     occupation
    130      -3.0545      2.00000
    131      -2.8736      2.00000
    132       4.1269      0.00000
    133       4.2918      0.00000
 k-point     9 :       0.0000    0.3333    0.5000
  band No.  band energies     occupation
    130      -3.0767      2.00000
    131      -2.8744      2.00000
    132       4.2869      0.00000
    133       4.3997      0.00000
```

The valence top lies at (0, 0.5, 0.5) and the conduction bottom at (0.5, 0, 0.5), so the gap is 4.1182 − (-2.8710) = 6.989 eV. Among these points the least direct gap is 7.000 eV, at (0.5, 0.5, 0.5). At the same settings the hybrid thus changes the gap by +1.228 eV. Those settings, with no rVV10, a lower cutoff and fewer points, take the gap from r²SCAN+rVV10's 5.751 to 5.762 eV, which no error bar here covers. Against the gap of the spectrum's own bands, HSE06's lies 6.9892 − 5.7507 = 1.2385 eV higher. Moving all their empty levels up by that puts their least direct gap at 5.769 + 1.239 = 7.01 eV.

For an error bar both were run again on a 2×2×1 mesh. First r²SCAN, then HSE06:

```
 k-point     5 :       0.0000    0.3333    0.5000
  band No.  band energies     occupation
    130      -2.2342      2.00000
    131      -2.0852      2.00000
    132       3.8249      0.00000
    133       3.9336      0.00000
 k-point     6 :       0.5000    0.0000    0.5000
  band No.  band energies     occupation
    130      -2.2020      2.00000
    131      -2.1092      2.00000
    132       3.6812      0.00000
    133       3.8287      0.00000
```

```
 k-point     5 :       0.0000    0.3333    0.5000
  band No.  band energies     occupation
    130      -3.0759      2.00000
    131      -2.8732      2.00000
    132       4.2867      0.00000
    133       4.3996      0.00000
 k-point     6 :       0.5000    0.0000    0.5000
  band No.  band energies     occupation
    130      -3.0519      2.00000
    131      -2.8986      2.00000
    132       4.1181      0.00000
    133       4.2921      0.00000
```

Here the gaps are 3.6812 − (-2.0852) = 5.766 eV and 4.1181 − (-2.8732) = 6.991 eV, so the hybrid's change is +1.225 eV. HSE06's gaps on the two meshes differ by |6.9892 − 6.9913| = 0.0021 eV.

Heavy atoms' orbitals make up part of the band edges, so r²SCAN was also run with spinors and spin–orbit coupling, self-consistently on a 2×2×1 mesh with the band edges' own points added. Without the coupling it gave edges that are already printed above. These are the edges with it, where each level holds one electron.

```
 k-point     5 :       0.0000    0.3333    0.5000
  band No.  band energies     occupation
    259      -2.2346      1.00000
    260      -2.2332      1.00000
    261      -2.0858      1.00000
    262      -2.0844      1.00000
    263       3.7988      0.00000
    264       3.8027      0.00000
    265       3.9101      0.00000
    266       3.9136      0.00000
 k-point     6 :       0.5000    0.0000    0.5000
  band No.  band energies     occupation
    259      -2.2019      1.00000
    260      -2.2019      1.00000
    261      -2.1091      1.00000
    262      -2.1091      1.00000
    263       3.6646      0.00000
    264       3.6646      0.00000
    265       3.8070      0.00000
    266       3.8070      0.00000
```

The gap goes from 3.6812 − (-2.0852) = 5.766 eV to 3.6646 − (-2.0844) = 5.749 eV, a change of -0.017 eV. Added to HSE06's gap, that gives 6.97 eV. The spectrum below leaves the coupling out.

#### Which transitions are allowed

A transition's oscillator strength along an axis is f = ΔE |r|² / (ħ²/2m), with r the dipole between its two states, read from VASP's file WAVEDER. It is added up over degenerate levels, for one spin. ħ²/2m is 3.810 eV Å². Here and below, physical constants are CODATA's. V1 is the highest filled band and C1 the lowest empty one. Here a transition counts as allowed if f reaches 0.05 along some axis, as forbidden if it stays under 0.001, and as weak in between. These are the lowest at the points of the further run, among those from at most the 11 highest filled bands to at most the 7 lowest empty ones, with r²SCAN+rVV10's own energies.

At (0.5, 0.5, 0.333):

| ΔE (eV) | From | To | r² along x, y, z (Å²) | f along x | f along y | f along z | Kind |
| --- | --- | --- | --- | --- | --- | --- | --- |
| 5.769 | V1 (F p 75% and Se s 12%) | C1 (Se p 53% and F p 32%) | 0.1371, 0.0016, 0.0081 | 0.2075 | 0.0024 | 0.0122 | allowed |
| 5.896 | V2 (F p 81%) | C1 (Se p 53% and F p 32%) | 0.0096, 0.0983, 0.0373 | 0.0149 | 0.1521 | 0.0578 | allowed |
| 5.901 | V1 (F p 75% and Se s 12%) | C2 (Se p 53% and F p 33%) | 0.0067, 0.0001, 0.0008 | 0.0103 | 0.0001 | 0.0012 | weak |
| 6.029 | V2 (F p 81%) | C2 (Se p 53% and F p 33%) | 0.0007, 0.0141, 0.0060 | 0.0012 | 0.0223 | 0.0095 | weak |
| 6.060 | V3 (F p 96%) | C1 (Se p 53% and F p 32%) | 0.0036, 0.0019, 0.0054 | 0.0057 | 0.0030 | 0.0086 | weak |
| 6.151 | V4 (F p 98%) | C1 (Se p 53% and F p 32%) | 0.0028, 0.0038, 0.0025 | 0.0045 | 0.0061 | 0.0040 | weak |
| 6.193 | V3 (F p 96%) | C2 (Se p 53% and F p 33%) | 0.0591, 0.0015, 0.0005 | 0.0961 | 0.0024 | 0.0008 | allowed |
| 6.254 | V5 (F p 91%) | C1 (Se p 53% and F p 32%) | 0.0062, 0.0014, 0.0069 | 0.0101 | 0.0024 | 0.0113 | weak |
| 6.284 | V4 (F p 98%) | C2 (Se p 53% and F p 33%) | 0.0016, 0.0008, 0.0002 | 0.0026 | 0.0013 | 0.0003 | weak |
| 6.285 | V6 (F p 98%) | C1 (Se p 53% and F p 32%) | 0.0002, 0.0004, 0.0037 | 0.0003 | 0.0007 | 0.0061 | weak |
| 6.327 | V7 (F p 98%) | C1 (Se p 53% and F p 32%) | 0.0023, 0.0008, 0.0005 | 0.0037 | 0.0014 | 0.0008 | weak |
| 6.343 | V8 (F p 98%) | C1 (Se p 53% and F p 32%) | 0.0021, 0.0062, 0.0000 | 0.0035 | 0.0104 | 0.0001 | weak |

At (0, 0.333, 0.5):

| ΔE (eV) | From | To | r² along x, y, z (Å²) | f along x | f along y | f along z | Kind |
| --- | --- | --- | --- | --- | --- | --- | --- |
| 5.901 | V1 (F p 75% and Se s 12%) | C1 (Se p 54% and F p 32%) | 0.0287, 0.0028, 0.0007 | 0.0444 | 0.0043 | 0.0011 | weak |
| 6.011 | V1 (F p 75% and Se s 12%) | C2 (Se p 54% and F p 32%) | 0.0358, 0.0260, 0.0138 | 0.0566 | 0.0411 | 0.0218 | allowed |
| 6.051 | V2 (F p 81%) | C1 (Se p 54% and F p 32%) | 0.0064, 0.0166, 0.0131 | 0.0101 | 0.0264 | 0.0208 | weak |
| 6.162 | V2 (F p 81%) | C2 (Se p 54% and F p 32%) | 0.0016, 0.0461, 0.0302 | 0.0026 | 0.0746 | 0.0488 | allowed |
| 6.208 | V3 (F p 95%) | C1 (Se p 54% and F p 32%) | 0.0464, 0.0002, 0.0057 | 0.0757 | 0.0003 | 0.0092 | allowed |
| 6.227 | V1 (F p 75% and Se s 12%) | C3 (Se p 51% and F p 34%) | 0.1285, 0.0677, 0.0180 | 0.2100 | 0.1107 | 0.0294 | allowed |
| 6.308 | V4 (F p 93%) | C1 (Se p 54% and F p 32%) | 0.0575, 0.0164, 0.0016 | 0.0951 | 0.0272 | 0.0027 | allowed |
| 6.318 | V3 (F p 95%) | C2 (Se p 54% and F p 32%) | 0.0344, 0.0004, 0.0000 | 0.0570 | 0.0006 | 0.0000 | allowed |
| 6.358 | V5 (F p 97%) | C1 (Se p 54% and F p 32%) | 0.0100, 0.0007, 0.0017 | 0.0167 | 0.0011 | 0.0028 | weak |
| 6.378 | V2 (F p 81%) | C3 (Se p 51% and F p 34%) | 0.0075, 0.0007, 0.0350 | 0.0125 | 0.0012 | 0.0586 | allowed |
| 6.418 | V4 (F p 93%) | C2 (Se p 54% and F p 32%) | 0.0181, 0.0002, 0.0013 | 0.0304 | 0.0003 | 0.0021 | weak |
| 6.429 | V6 (F p 97%) | C1 (Se p 54% and F p 32%) | 0.0002, 0.0006, 0.0001 | 0.0004 | 0.0011 | 0.0001 | weak |

At (0.5, 0, 0.5):

| ΔE (eV) | From | To | r² along x, y, z (Å²) | f along x | f along y | f along z | Kind |
| --- | --- | --- | --- | --- | --- | --- | --- |
| 5.779 | V1 (F p 76% and Se s 11%) | C1 (Se p 54% and F p 31%) | 0.1052, 0.0015, 0.0172 | 0.1596 | 0.0023 | 0.0261 | allowed |
| 5.873 | V2 (F p 82%) | C1 (Se p 54% and F p 31%) | 0.0173, 0.0633, 0.0192 | 0.0266 | 0.0975 | 0.0296 | allowed |
| 5.929 | V1 (F p 76% and Se s 11%) | C2 (Se p 53% and F p 32%) | 0.0203, 0.0020, 0.0010 | 0.0316 | 0.0032 | 0.0015 | weak |
| 6.024 | V2 (F p 82%) | C2 (Se p 53% and F p 32%) | 0.0045, 0.0196, 0.0179 | 0.0071 | 0.0310 | 0.0284 | weak |
| 6.064 | V3 (F p 97%) | C1 (Se p 54% and F p 31%) | 0.0119, 0.0000, 0.0041 | 0.0190 | 0.0000 | 0.0066 | weak |
| 6.163 | V4 (F p 93%) | C1 (Se p 54% and F p 31%) | 0.0159, 0.0244, 0.0088 | 0.0258 | 0.0395 | 0.0143 | weak |
| 6.214 | V3 (F p 97%) | C2 (Se p 53% and F p 32%) | 0.0489, 0.0002, 0.0006 | 0.0797 | 0.0003 | 0.0009 | allowed |
| 6.214 | V5 (F p 97%) | C1 (Se p 54% and F p 31%) | 0.0068, 0.0003, 0.0002 | 0.0110 | 0.0005 | 0.0004 | weak |
| 6.258 | V6 (F p 95%) | C1 (Se p 54% and F p 31%) | 0.0035, 0.0061, 0.0027 | 0.0057 | 0.0100 | 0.0044 | weak |
| 6.304 | V7 (F p 98%) | C1 (Se p 54% and F p 31%) | 0.0009, 0.0002, 0.0064 | 0.0014 | 0.0004 | 0.0106 | weak |
| 6.313 | V4 (F p 93%) | C2 (Se p 53% and F p 32%) | 0.0381, 0.0011, 0.0020 | 0.0631 | 0.0018 | 0.0033 | allowed |
| 6.350 | V8 (F p 98%) | C1 (Se p 54% and F p 31%) | 0.0013, 0.0101, 0.0010 | 0.0022 | 0.0168 | 0.0016 | weak |

At Γ:

| ΔE (eV) | From | To | r² along x, y, z (Å²) | f along x | f along y | f along z | Kind |
| --- | --- | --- | --- | --- | --- | --- | --- |
| 5.915 | V1 (F p 75% and Se s 12%) | C1 (Se p 53% and F p 32%) | 0.0296, 0.0050, 0.0012 | 0.0460 | 0.0077 | 0.0019 | weak |
| 6.010 | V1 (F p 75% and Se s 12%) | C2 (Se p 53% and F p 32%) | 0.0395, 0.0416, 0.0186 | 0.0622 | 0.0656 | 0.0293 | allowed |
| 6.079 | V2 (F p 80%) | C1 (Se p 53% and F p 32%) | 0.0014, 0.0266, 0.0203 | 0.0023 | 0.0424 | 0.0324 | weak |
| 6.173 | V2 (F p 80%) | C2 (Se p 53% and F p 32%) | 0.0291, 0.0192, 0.0254 | 0.0472 | 0.0312 | 0.0412 | weak |
| 6.225 | V3 (F p 98%) | C1 (Se p 53% and F p 32%) | 0.0273, 0.0011, 0.0018 | 0.0445 | 0.0019 | 0.0030 | weak |
| 6.258 | V1 (F p 75% and Se s 12%) | C3 (Se p 52% and F p 34%) | 0.1128, 0.0612, 0.0235 | 0.1853 | 0.1005 | 0.0386 | allowed |
| 6.319 | V3 (F p 98%) | C2 (Se p 53% and F p 32%) | 0.0059, 0.0001, 0.0006 | 0.0098 | 0.0002 | 0.0010 | weak |
| 6.325 | V4 (F p 91%) | C1 (Se p 53% and F p 32%) | 0.0692, 0.0054, 0.0000 | 0.1148 | 0.0090 | 0.0000 | allowed |
| 6.368 | V5 (F p 98%) | C1 (Se p 53% and F p 32%) | 0.0011, 0.0006, 0.0011 | 0.0019 | 0.0010 | 0.0019 | weak |
| 6.419 | V4 (F p 91%) | C2 (Se p 53% and F p 32%) | 0.0327, 0.0020, 0.0000 | 0.0551 | 0.0033 | 0.0000 | allowed |
| 6.420 | V6 (F p 98%) | C1 (Se p 53% and F p 32%) | 0.0054, 0.0040, 0.0024 | 0.0092 | 0.0068 | 0.0040 | weak |
| 6.421 | V2 (F p 80%) | C3 (Se p 52% and F p 34%) | 0.0295, 0.0033, 0.0169 | 0.0497 | 0.0056 | 0.0285 | weak |

The lowest transition, at (0.5, 0.5, 0.333), goes from F p 75% and Se s 12% to Se p 53% and F p 32%. It is allowed, with f = 0.208 along x.

#### The spectrum

These are rows of VASP's imaginary part, every 0.1 eV and then every 0.5, on the 4×4×3 mesh, from just under the gap, before any shift.

```
  frequency dependent IMAGINARY DIELECTRIC FUNCTION (independent particle, no local field effects) density-density
     E(ev)      X         Y         Z        XY        YZ        ZX
    5.500000    0.000000    0.000000    0.000000    0.000000    0.000000    0.000000
    5.600000    0.000000    0.000000    0.000000    0.000000    0.000000    0.000000
    5.700000    0.000000    0.000000    0.000000    0.000000    0.000000    0.000000
    5.800000    1.851022    0.111364    0.197810    0.201461   -0.106907   -0.546250
    5.900000    0.801592    1.012803    0.449616   -0.224508   -0.650862    0.088231
    6.000000    0.712113    0.888627    0.521592    0.330974   -0.657807   -0.277186
    6.100000    0.292262    0.366822    0.296229   -0.149514   -0.290559    0.036573
    6.200000    1.001631    0.119577    0.100934    0.050133   -0.059940   -0.242404
    6.300000    2.539775    0.819102    0.352117   -0.317316   -0.451206    0.262848
    6.400000    2.514167    0.919401    0.975094   -0.455914   -0.500816    0.353177
    6.500000    0.439164    0.264230    0.715521    0.042086   -0.077963   -0.201374
    6.600000    0.351236    0.238221    0.291447    0.113489    0.003016    0.031752
    6.700000    0.781681    0.466979    0.426893   -0.090696   -0.102154   -0.028085
    6.800000    0.343206    0.453422    0.670369   -0.080933   -0.081828    0.154123
    6.900000    0.457176    0.524200    0.600573   -0.209006   -0.069582   -0.045226
    7.000000    0.602635    2.182053    1.172296   -0.605959   -1.009249    0.285375
    7.100000    0.661735    3.637592    2.406688   -0.859764   -0.759645    0.413091
    7.200000    0.397038    1.336445    2.060330   -0.036503   -0.663791    0.244824
    7.300000    0.543774    1.759630    7.113497    0.007009    1.310785   -0.475650
    7.400000    0.297029    1.002589    2.025704    0.041403   -0.100771   -0.212867
    7.500000    0.247464    0.313134    0.456975    0.023305    0.016563   -0.048862
    7.600000    0.373340    0.427721    0.624737   -0.012620    0.070988   -0.023091
    7.700000    0.529245    0.680469    0.764563   -0.069183   -0.027414    0.051468
    7.800000    0.586781    1.347136    1.465859    0.045387   -0.494547   -0.348163
    7.900000    0.570413    0.994390    1.355824   -0.139185   -0.022625   -0.266481
    8.000000    0.893313    0.855223    2.359274   -0.007781   -0.078185   -0.662832
    8.100000    1.443589    1.888498    1.717429   -1.048011    0.669638   -0.750286
    8.200000    0.793398    2.820509    2.688928   -0.510513   -1.260874   -0.355530
    8.300000    0.457207    0.688627    1.601595    0.084727   -0.416721   -0.302259
    8.400000    0.806662    0.664030    1.241420   -0.100460   -0.002512   -0.261438
    8.500000    0.972611    0.760969    1.765261   -0.108486   -0.278444   -0.337299
    8.600000    0.786272    0.696149    1.191879   -0.110938   -0.222628   -0.183434
    8.700000    0.879273    1.076804    0.744360   -0.305808   -0.276382   -0.185039
    8.800000    0.927435    0.968953    0.966974    0.002000   -0.243017   -0.015969
    8.900000    1.021425    0.893869    1.227550    0.033120   -0.186088   -0.163250
    9.000000    0.727262    0.833250    1.240685   -0.041578   -0.313932    0.016012
    9.100000    0.977802    0.671740    1.032471   -0.100444   -0.203481   -0.059006
    9.200000    1.081658    0.807102    1.380958   -0.041511   -0.233142   -0.263362
    9.300000    1.507993    0.877068    1.330812    0.164410   -0.197568   -0.218394
    9.400000    1.351995    0.763646    0.976266    0.051247   -0.184061   -0.082863
    9.500000    1.292439    1.016603    1.135932   -0.271537   -0.250943   -0.055709
    9.600000    0.874870    0.888834    0.967506   -0.086093   -0.129683   -0.048043
    9.700000    1.096211    0.908484    1.335971   -0.040849   -0.112192   -0.265497
    9.800000    1.159225    1.253624    1.252920   -0.138255   -0.156187    0.037774
    9.900000    1.160699    1.249950    1.624568   -0.103301   -0.191446   -0.074914
   10.000000    1.280581    1.024993    1.748644   -0.096893   -0.242762   -0.092141
   10.100000    0.973353    1.071630    1.605995   -0.154718   -0.268393    0.222532
   10.200000    1.591834    1.364495    1.430041    0.086311   -0.029855    0.040657
   10.300000    1.664569    1.659171    1.419455   -0.071595    0.046425    0.127942
   10.400000    1.820176    1.105138    1.057335   -0.128076   -0.046906   -0.073333
   10.500000    1.207885    1.034537    0.971964    0.074981   -0.004551    0.079014
   10.600000    1.176997    1.182503    0.958467    0.123602    0.022276    0.045889
   10.700000    1.125629    1.086219    1.058522    0.182188   -0.036561    0.040909
   10.800000    1.426850    1.419231    1.198476    0.363457    0.100490    0.140347
   10.900000    1.795916    1.344923    1.358162    0.369811    0.105646    0.157182
   11.000000    1.416924    1.331530    1.679906    0.075985   -0.035751    0.226381
   11.100000    1.309004    1.516560    1.399977    0.024599   -0.002028    0.014490
   11.200000    1.307808    1.701744    1.575621    0.141965    0.094438    0.055291
   11.300000    1.705471    1.800849    1.295417    0.329534    0.010935    0.015684
   11.400000    1.670856    1.407480    1.138043    0.307957    0.032016    0.110188
   11.500000    1.961362    1.767594    1.348276    0.587845    0.129095    0.130944
   11.600000    1.559997    1.387954    1.136662    0.212566   -0.057214    0.257650
   11.700000    1.429228    1.287508    1.015267    0.215374    0.053926    0.159858
   11.800000    1.734454    1.553273    1.088069    0.149935    0.244848    0.051301
   11.900000    1.519844    3.086873    1.917191    0.108367    1.257685   -0.075933
   12.000000    1.427174    2.358063    1.426839    0.054706    0.775043   -0.312190
   12.100000    1.074595    0.975905    0.913008    0.227173    0.022923   -0.047572
   12.200000    1.131182    1.187796    1.068339    0.077074    0.105246    0.100814
   12.300000    3.109208    1.785858    1.147031    0.544129    0.385913    0.688278
   12.400000    1.240712    0.971007    0.883182    0.180480    0.027440    0.101596
   12.500000    1.279062    2.775135    3.520770   -0.273834    2.252818   -0.418535
   12.600000    0.864863    0.913145    0.833216   -0.018956    0.002446   -0.066377
   12.700000    3.499261    1.150534    1.266201    0.139676    0.310400    0.050191
   12.800000    1.091048    1.268282    1.361074    0.111791    0.381291    0.124349
   12.900000    0.945026    0.963474    0.908089   -0.081258   -0.053917    0.143331
   13.000000    0.917861    1.089361    0.834510   -0.077618   -0.041022    0.114671
   13.100000    0.927979    2.127899    1.372195   -0.089851   -0.323381   -0.011249
   13.200000    1.113238    1.067179    0.909192    0.055593    0.161677    0.211156
   13.300000    1.096850    1.276596    0.937556   -0.107970    0.175509   -0.033598
   13.400000    1.155458    0.947773    0.827118   -0.010514    0.004913    0.062123
   13.500000    0.887997    0.988645    0.866047    0.010755   -0.110664   -0.094800
   13.600000    1.108294    1.526870    1.592588   -0.028288   -0.739494   -0.271917
   13.700000    0.824313    0.864946    0.991669   -0.017531   -0.150612   -0.171004
   13.800000    2.086933    0.927970    1.107667   -0.006301    0.015656    0.143784
   13.900000    1.067906    0.894238    0.691386   -0.209705   -0.138158    0.015951
   14.000000    1.165641    0.895857    0.730484   -0.012287   -0.160264   -0.037553
   14.100000    0.771177    0.704149    0.585660   -0.039626   -0.039005   -0.014516
   14.200000    1.100465    1.095936    0.834374    0.117597   -0.169516   -0.108057
   14.300000    0.832835    0.929406    0.695725   -0.056427   -0.049767    0.016229
   14.400000    0.874888    0.877848    0.650135   -0.049617   -0.040141    0.005385
   14.500000    0.861174    0.742001    0.661706   -0.065660   -0.042851   -0.033998
   14.600000    0.828284    0.852912    0.657834   -0.081949   -0.026155   -0.046691
   14.700000    0.799850    0.852653    0.598173   -0.070274   -0.071971    0.013433
   14.800000    0.808400    0.919619    0.661992   -0.150015   -0.063894    0.035254
   14.900000    0.854150    0.980839    0.647062   -0.180862   -0.059923    0.073707
   15.000000    0.718357    0.827338    0.626896   -0.068641   -0.058160    0.036823
   15.100000    0.697573    0.805508    0.654337   -0.067280   -0.005037    0.020497
   15.200000    0.740605    0.800863    0.683845   -0.039700    0.003229    0.035248
   15.300000    0.734970    0.790944    0.694557   -0.031817   -0.028169   -0.005669
   15.400000    0.716944    0.750938    0.815859   -0.030195   -0.000847   -0.015132
   15.500000    0.765557    0.810364    0.787226   -0.007048   -0.031891    0.023345
   15.600000    0.834399    0.840053    0.700706    0.006085   -0.038779   -0.040726
   15.700000    0.786718    0.832849    0.704198    0.032981   -0.058830   -0.027367
   16.000000    0.791468    0.753898    0.702994    0.034048   -0.001112   -0.036221
   16.500000    0.844482    0.934399    0.845935   -0.038017    0.033515    0.003838
   17.000000    0.906253    0.990889    0.949269   -0.024004    0.032549    0.005672
   17.500000    1.103972    1.054296    1.070165    0.062445   -0.039211   -0.016405
   18.000000    1.082414    1.043045    1.166662   -0.004495   -0.000587    0.018993
   18.500000    1.276681    1.096991    1.230282    0.038512    0.020409    0.040748
   19.000000    1.213666    1.186081    1.180435    0.064597    0.058847    0.049936
   19.500000    1.252135    1.186862    1.421018    0.047379    0.109553    0.032710
   20.000000    1.205680    1.223323    1.298976    0.107031    0.050381    0.007360
   20.500000    1.293132    1.226821    1.460266    0.091470    0.041866    0.049145
   21.000000    1.341537    1.369620    1.403999   -0.009595    0.059044    0.067155
   21.500000    1.337757    1.358069    1.281817   -0.048036    0.001039    0.025339
   22.000000    1.222622    1.186306    1.086955    0.005393   -0.008754    0.020921
   22.500000    1.100335    1.036267    0.999426    0.003083   -0.001244   -0.004047
   23.000000    0.922080    0.849986    0.880690    0.015325    0.044387   -0.014651
   23.500000    0.945700    0.925364    0.918414    0.012259   -0.010163    0.022491
```

Every transition under 30 eV was moved up by the 1.239 eV that brings the gap to HSE06's, with its dipole kept, and ε₁ was found again. That takes the mean static permittivity from 2.14 to 2.04, with principal values from 1.98 to 2.10.

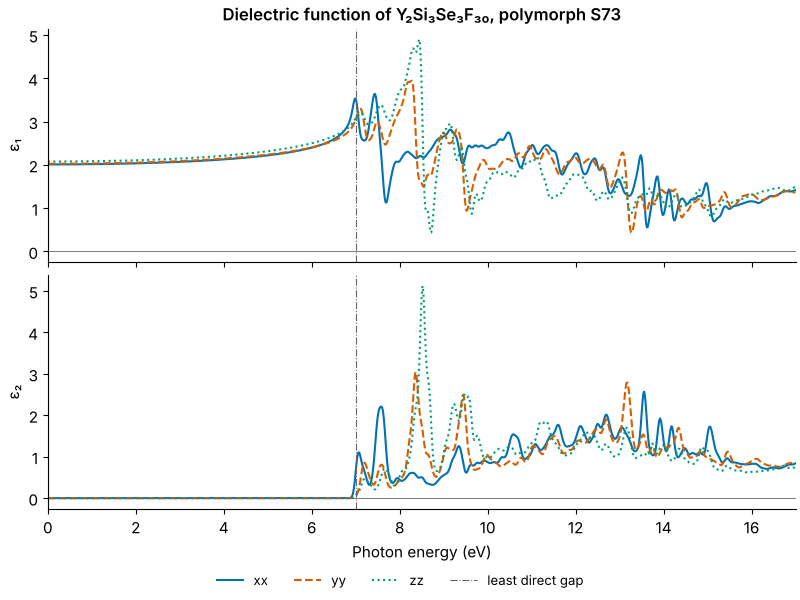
The real (top) and imaginary (bottom) diagonal parts of the dielectric tensor from independent transitions in r²SCAN+rVV10, moved up by 1.24 eV to HSE06's gap, smoothed by 0.05 eV.

The table gives the tensor that results, in the axes above, each value as a mean over 0.02 eV. The complex index is n + ik = √ε, the absorption coefficient is α = 4πk/λ, and the reflectance face on is |(√ε − 1)/(√ε + 1)|². In the table n, k and α are those of the mean of the tensor's diagonal, and R is the mean over its three principal polarisations.

| Energy (eV) | ε₁ xx | ε₁ yy | ε₁ zz | ε₁ xy | ε₁ xz | ε₁ yz | ε₂ xx | ε₂ yy | ε₂ zz | ε₂ xy | ε₂ xz | ε₂ yz | n | k | α (1/µm) | R (%) |
| --- | --- | --- | --- | --- | --- | --- | --- | --- | --- | --- | --- | --- | --- | --- | --- | --- |
| 0.0 | 2.01 | 2.03 | 2.08 | -0.02 | -0.02 | -0.04 | 0.00 | 0.00 | 0.00 | 0.00 | 0.00 | 0.00 | 1.427 | 0.000 | 0.00 | 3.1 |
| 0.5 | 2.01 | 2.03 | 2.08 | -0.02 | -0.02 | -0.04 | 0.00 | 0.00 | 0.00 | 0.00 | 0.00 | 0.00 | 1.428 | 0.000 | 0.00 | 3.1 |
| 1.0 | 2.02 | 2.03 | 2.08 | -0.02 | -0.02 | -0.04 | 0.00 | 0.00 | 0.00 | 0.00 | 0.00 | 0.00 | 1.430 | 0.000 | 0.00 | 3.1 |
| 1.5 | 2.02 | 2.04 | 2.09 | -0.02 | -0.02 | -0.04 | 0.00 | 0.00 | 0.00 | 0.00 | 0.00 | 0.00 | 1.432 | 0.000 | 0.00 | 3.2 |
| 2.0 | 2.03 | 2.05 | 2.11 | -0.02 | -0.02 | -0.04 | 0.00 | 0.00 | 0.00 | 0.00 | 0.00 | 0.00 | 1.437 | 0.000 | 0.00 | 3.2 |
| 2.5 | 2.05 | 2.07 | 2.12 | -0.02 | -0.02 | -0.04 | 0.00 | 0.00 | 0.00 | 0.00 | 0.00 | 0.00 | 1.442 | 0.000 | 0.00 | 3.3 |
| 3.0 | 2.07 | 2.09 | 2.15 | -0.03 | -0.02 | -0.04 | 0.00 | 0.00 | 0.00 | 0.00 | 0.00 | 0.00 | 1.449 | 0.000 | 0.00 | 3.4 |
| 3.5 | 2.09 | 2.11 | 2.17 | -0.03 | -0.03 | -0.05 | 0.00 | 0.00 | 0.00 | 0.00 | 0.00 | 0.00 | 1.458 | 0.000 | 0.00 | 3.5 |
| 4.0 | 2.13 | 2.14 | 2.21 | -0.03 | -0.03 | -0.05 | 0.00 | 0.00 | 0.00 | 0.00 | 0.00 | 0.00 | 1.470 | 0.000 | 0.00 | 3.6 |
| 4.5 | 2.17 | 2.18 | 2.26 | -0.03 | -0.03 | -0.06 | 0.00 | 0.00 | 0.00 | 0.00 | 0.00 | 0.00 | 1.484 | 0.000 | 0.00 | 3.8 |
| 5.0 | 2.22 | 2.24 | 2.32 | -0.04 | -0.03 | -0.07 | 0.00 | 0.00 | 0.00 | 0.00 | 0.00 | 0.00 | 1.502 | 0.000 | 0.00 | 4.0 |
| 5.5 | 2.29 | 2.31 | 2.39 | -0.05 | -0.04 | -0.08 | 0.00 | 0.00 | 0.00 | 0.00 | 0.00 | 0.00 | 1.526 | 0.000 | 0.00 | 4.3 |
| 6.0 | 2.40 | 2.40 | 2.50 | -0.05 | -0.04 | -0.10 | 0.00 | 0.00 | 0.00 | 0.00 | 0.00 | 0.00 | 1.560 | 0.000 | 0.00 | 4.8 |
| 6.1 | 2.43 | 2.43 | 2.53 | -0.06 | -0.05 | -0.10 | 0.00 | 0.00 | 0.00 | 0.00 | 0.00 | 0.00 | 1.568 | 0.000 | 0.00 | 4.9 |
| 6.2 | 2.46 | 2.45 | 2.55 | -0.06 | -0.05 | -0.11 | 0.00 | 0.00 | 0.00 | 0.00 | 0.00 | 0.00 | 1.578 | 0.000 | 0.00 | 5.0 |
| 6.3 | 2.49 | 2.48 | 2.59 | -0.06 | -0.05 | -0.12 | 0.00 | 0.00 | 0.00 | 0.00 | 0.00 | 0.00 | 1.588 | 0.000 | 0.00 | 5.2 |
| 6.4 | 2.54 | 2.52 | 2.62 | -0.07 | -0.05 | -0.13 | 0.00 | 0.00 | 0.00 | 0.00 | 0.00 | 0.00 | 1.600 | 0.000 | 0.00 | 5.3 |
| 6.5 | 2.59 | 2.56 | 2.66 | -0.07 | -0.06 | -0.14 | 0.00 | 0.00 | 0.00 | 0.00 | 0.00 | 0.00 | 1.613 | 0.000 | 0.00 | 5.5 |
| 6.6 | 2.65 | 2.60 | 2.71 | -0.07 | -0.06 | -0.16 | 0.00 | 0.00 | 0.00 | 0.00 | 0.00 | 0.00 | 1.629 | 0.000 | 0.00 | 5.7 |
| 6.7 | 2.74 | 2.66 | 2.76 | -0.08 | -0.07 | -0.18 | 0.00 | 0.00 | 0.00 | 0.00 | 0.00 | 0.00 | 1.649 | 0.000 | 0.00 | 6.0 |
| 6.8 | 2.86 | 2.73 | 2.83 | -0.08 | -0.09 | -0.21 | 0.00 | 0.00 | 0.00 | 0.00 | 0.00 | 0.00 | 1.675 | 0.000 | 0.00 | 6.4 |
| 6.9 | 3.08 | 2.83 | 2.92 | -0.08 | -0.13 | -0.26 | 0.00 | 0.00 | 0.00 | 0.00 | 0.00 | 0.00 | 1.716 | 0.000 | 0.00 | 6.9 |
| 7.0 | 4.19 | 3.04 | 3.13 | 0.01 | -0.40 | -0.39 | 0.00 | 0.00 | 0.00 | 0.00 | 0.00 | 0.00 | 1.858 | 0.000 | 0.00 | 8.9 |
| 7.1 | 2.47 | 3.40 | 3.20 | -0.31 | 0.22 | -0.58 | 0.90 | 0.13 | 0.07 | 0.12 | -0.18 | -0.08 | 1.743 | 0.106 | 7.62 | 7.8 |
| 7.2 | 2.56 | 2.79 | 3.04 | 0.01 | -0.05 | -0.18 | 0.73 | 1.04 | 0.58 | 0.04 | -0.13 | -0.74 | 1.688 | 0.232 | 16.89 | 7.6 |
| 7.3 | 2.90 | 2.45 | 2.88 | -0.23 | 0.02 | 0.15 | 0.17 | 0.54 | 0.33 | -0.18 | 0.11 | -0.39 | 1.659 | 0.104 | 7.69 | 6.4 |
| 7.4 | 3.56 | 2.60 | 2.89 | -0.08 | -0.11 | 0.17 | 0.53 | 0.35 | 0.30 | -0.07 | -0.05 | -0.29 | 1.740 | 0.113 | 8.48 | 7.5 |
| 7.5 | 3.27 | 3.15 | 3.35 | -0.34 | 0.30 | -0.19 | 2.37 | 0.78 | 0.34 | -0.42 | 0.18 | -0.44 | 1.833 | 0.318 | 24.15 | 10.3 |
| 7.6 | 2.90 | 2.79 | 3.55 | 0.06 | -0.14 | 0.08 | 1.93 | 0.93 | 0.56 | -0.54 | 0.48 | -0.47 | 1.785 | 0.320 | 24.62 | 10.0 |
| 7.7 | 1.00 | 2.47 | 3.08 | 0.20 | -0.28 | 0.30 | 0.75 | 0.31 | 0.56 | 0.13 | -0.19 | -0.02 | 1.489 | 0.182 | 14.19 | 5.2 |
| 7.8 | 1.71 | 2.77 | 2.94 | -0.03 | 0.04 | 0.13 | 0.31 | 0.22 | 0.33 | 0.07 | -0.02 | -0.01 | 1.575 | 0.091 | 7.17 | 5.1 |
| 7.9 | 2.23 | 3.11 | 3.47 | -0.24 | -0.05 | -0.01 | 0.37 | 0.27 | 0.27 | 0.07 | 0.01 | -0.10 | 1.716 | 0.089 | 7.09 | 7.0 |
| 8.0 | 2.06 | 3.24 | 3.77 | -0.24 | -0.03 | -0.03 | 0.38 | 0.42 | 0.53 | -0.04 | 0.18 | -0.02 | 1.743 | 0.127 | 10.29 | 7.5 |
| 8.1 | 2.26 | 3.46 | 3.69 | -0.32 | -0.14 | -0.07 | 0.45 | 0.56 | 0.52 | -0.16 | 0.00 | -0.11 | 1.777 | 0.143 | 11.75 | 8.0 |
| 8.2 | 2.39 | 4.54 | 4.39 | -0.51 | 0.14 | -0.56 | 0.69 | 1.53 | 0.97 | -0.59 | 0.15 | -0.54 | 1.961 | 0.271 | 22.50 | 11.0 |
| 8.3 | 2.29 | 5.13 | 5.49 | -0.50 | 0.08 | -0.16 | 0.66 | 2.03 | 1.84 | -0.51 | 0.38 | -1.34 | 2.105 | 0.359 | 30.19 | 13.6 |
| 8.4 | 2.08 | 0.42 | 3.95 | 0.63 | -0.30 | -0.50 | 0.52 | 3.30 | 2.26 | -0.66 | 0.06 | 0.70 | 1.598 | 0.634 | 53.98 | 14.4 |
| 8.5 | 2.26 | 1.96 | 6.13 | 0.13 | -0.84 | 0.99 | 0.64 | 2.22 | 7.35 | 0.09 | -0.50 | 1.22 | 2.036 | 0.836 | 71.99 | 15.2 |
| 8.6 | 2.24 | 2.04 | 0.53 | -0.04 | -0.06 | -0.22 | 0.28 | 0.66 | 0.70 | -0.03 | -0.03 | -0.18 | 1.284 | 0.214 | 18.65 | 4.6 |
| 8.7 | 2.27 | 1.43 | -1.33 | 0.23 | 0.10 | -0.94 | 0.34 | 1.10 | 1.47 | -0.16 | -0.19 | 0.15 | 1.010 | 0.480 | 42.34 | 19.4 |
| 8.8 | 2.51 | 2.05 | 1.48 | 0.00 | -0.18 | -0.16 | 0.30 | 0.38 | 0.65 | 0.00 | -0.04 | -0.01 | 1.427 | 0.155 | 13.86 | 3.8 |
| 8.9 | 2.64 | 2.59 | 2.26 | -0.08 | -0.26 | -0.32 | 0.47 | 0.67 | 0.65 | -0.04 | -0.05 | 0.08 | 1.590 | 0.188 | 17.00 | 5.7 |
| 9.0 | 2.67 | 2.91 | 2.99 | -0.01 | -0.58 | -0.31 | 0.55 | 1.08 | 1.07 | -0.05 | -0.16 | -0.56 | 1.709 | 0.264 | 24.04 | 7.7 |
| 9.1 | 2.65 | 2.24 | 2.49 | -0.20 | -0.22 | 0.04 | 0.57 | 1.30 | 1.39 | -0.09 | -0.30 | 0.01 | 1.605 | 0.339 | 31.23 | 7.1 |
| 9.2 | 2.67 | 2.31 | 2.77 | 0.00 | -0.31 | -0.14 | 1.15 | 1.32 | 2.73 | -0.34 | -0.69 | -0.05 | 1.688 | 0.514 | 47.91 | 9.9 |
| 9.3 | 2.86 | 3.21 | 1.92 | -0.77 | -0.17 | 0.09 | 1.35 | 1.73 | 2.04 | -0.87 | -0.81 | 0.62 | 1.707 | 0.500 | 47.16 | 9.8 |
| 9.4 | 2.03 | 2.94 | 2.92 | 0.38 | 0.25 | -1.67 | 1.27 | 2.01 | 1.90 | -0.99 | -0.64 | 0.23 | 1.699 | 0.508 | 48.44 | 12.3 |
| 9.5 | 2.20 | -0.44 | 0.84 | 0.70 | -0.12 | 1.13 | 0.47 | 1.52 | 1.88 | 0.02 | -0.17 | -1.01 | 1.101 | 0.586 | 56.41 | 14.3 |
| 9.6 | 2.39 | 1.13 | 0.26 | 0.17 | 0.42 | 0.69 | 1.19 | 1.26 | 3.99 | 0.03 | -1.26 | -0.93 | 1.369 | 0.784 | 76.28 | 13.7 |
| 9.7 | 2.54 | 1.75 | 1.53 | 0.11 | 0.23 | 0.14 | 0.69 | 0.65 | 1.08 | -0.10 | -0.23 | -0.05 | 1.422 | 0.284 | 27.94 | 4.9 |
| 9.8 | 2.29 | 1.91 | 1.02 | 0.19 | 0.30 | 0.05 | 0.81 | 0.70 | 1.50 | -0.18 | -0.22 | -0.06 | 1.370 | 0.366 | 36.33 | 6.2 |
| 9.9 | 2.43 | 2.18 | 1.25 | 0.17 | 0.22 | 0.01 | 1.10 | 0.96 | 1.01 | -0.28 | -0.11 | -0.18 | 1.442 | 0.354 | 35.56 | 5.8 |
| 10.0 | 2.36 | 1.78 | 1.59 | 0.37 | 0.26 | 0.03 | 0.93 | 1.32 | 1.88 | 0.04 | -0.31 | -0.24 | 1.460 | 0.471 | 47.76 | 7.7 |
| 10.1 | 2.56 | 2.04 | 1.91 | 0.23 | 0.23 | 0.09 | 0.80 | 0.90 | 0.91 | 0.05 | -0.15 | -0.22 | 1.501 | 0.290 | 29.68 | 5.5 |
| 10.2 | 2.46 | 1.93 | 1.78 | 0.11 | 0.25 | 0.05 | 0.88 | 0.89 | 1.27 | -0.01 | 0.01 | -0.23 | 1.475 | 0.343 | 35.48 | 5.8 |
| 10.3 | 2.69 | 2.00 | 1.71 | 0.08 | 0.14 | 0.11 | 1.20 | 0.80 | 1.31 | -0.16 | -0.02 | -0.14 | 1.507 | 0.366 | 38.19 | 6.3 |
| 10.4 | 2.65 | 2.10 | 2.00 | 0.22 | -0.04 | 0.12 | 0.85 | 0.90 | 1.21 | -0.14 | -0.17 | -0.18 | 1.534 | 0.322 | 33.91 | 6.2 |
| 10.5 | 2.92 | 2.26 | 1.88 | 0.30 | 0.11 | 0.15 | 1.27 | 0.96 | 1.13 | 0.15 | -0.16 | -0.18 | 1.574 | 0.356 | 37.86 | 6.9 |
| 10.6 | 2.20 | 2.11 | 1.60 | -0.01 | 0.32 | 0.07 | 1.47 | 0.77 | 1.04 | 0.08 | -0.11 | -0.07 | 1.454 | 0.377 | 40.45 | 5.9 |
| 10.7 | 2.06 | 2.41 | 1.93 | -0.05 | 0.22 | 0.11 | 1.58 | 0.87 | 1.04 | -0.30 | -0.05 | -0.24 | 1.510 | 0.385 | 41.74 | 6.7 |
| 10.8 | 2.01 | 2.10 | 1.91 | 0.15 | 0.21 | 0.15 | 0.83 | 0.91 | 1.12 | -0.17 | -0.05 | -0.14 | 1.453 | 0.328 | 35.87 | 5.3 |
| 10.9 | 2.36 | 2.39 | 2.16 | 0.21 | 0.06 | 0.23 | 1.06 | 0.84 | 1.26 | -0.11 | -0.09 | -0.15 | 1.555 | 0.340 | 37.51 | 6.6 |
| 11.0 | 2.56 | 2.39 | 2.10 | 0.19 | 0.36 | 0.08 | 1.03 | 1.34 | 1.33 | -0.16 | -0.09 | -0.05 | 1.581 | 0.391 | 43.58 | 7.5 |
| 11.1 | 2.18 | 2.15 | 2.20 | 0.28 | 0.18 | 0.05 | 1.40 | 1.10 | 1.33 | -0.10 | -0.02 | -0.05 | 1.532 | 0.417 | 46.86 | 7.0 |
| 11.2 | 2.27 | 2.02 | 1.80 | 0.26 | 0.20 | 0.16 | 1.14 | 1.12 | 2.31 | -0.10 | -0.02 | -0.45 | 1.512 | 0.504 | 57.22 | 8.5 |
| 11.3 | 2.42 | 2.38 | 1.80 | 0.24 | 0.27 | 0.25 | 1.41 | 1.15 | 2.08 | -0.11 | 0.09 | -0.32 | 1.564 | 0.494 | 56.53 | 8.8 |
| 11.4 | 2.50 | 2.08 | 1.08 | 0.33 | 0.15 | 0.42 | 1.52 | 1.52 | 1.78 | 0.18 | 0.07 | -0.12 | 1.477 | 0.545 | 62.91 | 9.3 |
| 11.5 | 2.25 | 2.04 | 1.22 | 0.16 | 0.07 | 0.26 | 1.45 | 1.54 | 1.40 | -0.08 | 0.08 | 0.00 | 1.446 | 0.505 | 58.90 | 7.7 |
| 11.6 | 2.06 | 1.77 | 1.22 | 0.30 | 0.11 | 0.32 | 1.88 | 1.35 | 1.31 | -0.10 | -0.09 | -0.18 | 1.404 | 0.539 | 63.41 | 7.9 |
| 11.7 | 1.73 | 1.85 | 1.38 | 0.41 | 0.23 | 0.26 | 1.23 | 0.99 | 0.98 | -0.01 | 0.04 | -0.08 | 1.346 | 0.396 | 47.00 | 5.3 |
| 11.8 | 2.03 | 2.11 | 1.63 | 0.44 | 0.20 | 0.34 | 1.15 | 1.12 | 1.04 | 0.21 | -0.01 | 0.01 | 1.439 | 0.383 | 45.79 | 5.7 |
| 11.9 | 2.01 | 2.02 | 1.66 | 0.29 | 0.15 | 0.20 | 1.33 | 1.10 | 1.06 | 0.31 | 0.13 | 0.07 | 1.435 | 0.404 | 48.78 | 5.8 |
| 12.0 | 2.33 | 2.22 | 1.80 | 0.32 | 0.18 | 0.30 | 1.44 | 1.47 | 1.41 | 0.38 | 0.10 | 0.16 | 1.529 | 0.471 | 57.27 | 7.6 |
| 12.1 | 2.02 | 2.05 | 1.75 | 0.14 | 0.18 | 0.24 | 1.98 | 1.42 | 1.49 | 0.32 | 0.15 | 0.06 | 1.496 | 0.545 | 66.78 | 8.3 |
| 12.2 | 1.78 | 2.06 | 1.76 | -0.06 | 0.16 | 0.11 | 1.49 | 1.21 | 1.49 | 0.08 | 0.09 | 0.00 | 1.450 | 0.482 | 59.64 | 7.1 |
| 12.3 | 1.81 | 2.10 | 1.19 | 0.08 | -0.03 | 0.15 | 1.21 | 1.42 | 1.43 | 0.10 | 0.12 | 0.03 | 1.392 | 0.486 | 60.65 | 6.9 |
| 12.4 | 2.02 | 2.20 | 1.56 | 0.25 | 0.03 | 0.28 | 1.47 | 1.65 | 1.75 | 0.14 | 0.02 | 0.00 | 1.491 | 0.545 | 68.49 | 8.5 |
| 12.5 | 1.66 | 1.93 | 1.11 | 0.36 | 0.09 | 0.21 | 2.21 | 1.68 | 1.31 | 0.20 | 0.11 | 0.05 | 1.398 | 0.619 | 78.46 | 9.0 |
| 12.6 | 2.01 | 2.00 | 1.39 | 0.40 | 0.21 | 0.36 | 1.62 | 1.44 | 1.12 | 0.27 | 0.09 | 0.04 | 1.428 | 0.489 | 62.41 | 7.0 |
| 12.7 | 1.65 | 1.61 | 1.26 | -0.05 | 0.05 | 0.13 | 2.24 | 2.15 | 1.45 | 0.95 | 0.21 | 0.23 | 1.408 | 0.691 | 88.89 | 10.1 |
| 12.8 | 1.34 | 1.40 | 1.23 | -0.33 | -0.02 | 0.16 | 1.69 | 1.52 | 1.12 | 0.48 | 0.41 | 0.08 | 1.282 | 0.562 | 72.97 | 7.5 |
| 12.9 | 1.51 | 1.74 | 1.45 | -0.18 | -0.17 | 0.35 | 1.39 | 1.31 | 1.02 | 0.23 | 0.23 | 0.10 | 1.334 | 0.465 | 60.74 | 6.1 |
| 13.0 | 1.77 | 2.14 | 1.64 | -0.22 | -0.20 | 0.56 | 1.64 | 1.36 | 1.05 | 0.26 | 0.07 | 0.14 | 1.439 | 0.469 | 61.74 | 7.1 |
| 13.1 | 1.27 | 2.47 | 1.79 | -0.20 | -0.22 | 0.82 | 1.67 | 2.24 | 1.63 | 0.12 | -0.13 | 0.83 | 1.492 | 0.619 | 82.22 | 9.6 |
| 13.2 | 1.29 | 0.67 | 0.96 | -0.11 | -0.11 | -0.29 | 1.53 | 2.92 | 1.78 | -0.07 | -0.41 | 1.19 | 1.278 | 0.812 | 108.59 | 12.0 |
| 13.3 | 1.37 | 0.26 | 0.84 | 0.10 | 0.33 | -0.63 | 1.11 | 1.41 | 0.94 | 0.23 | -0.13 | 0.25 | 1.058 | 0.545 | 73.47 | 10.0 |
| 13.4 | 1.78 | 1.24 | 1.29 | -0.09 | 0.35 | -0.11 | 1.10 | 1.18 | 0.97 | 0.15 | 0.04 | -0.01 | 1.272 | 0.426 | 57.89 | 5.2 |
| 13.5 | 2.76 | 1.50 | 1.38 | 0.17 | 0.50 | 0.10 | 1.58 | 1.45 | 0.99 | 0.37 | 0.31 | 0.24 | 1.447 | 0.462 | 63.25 | 6.8 |
| 13.6 | -0.20 | 0.66 | 1.15 | -0.56 | -0.53 | -0.30 | 1.77 | 1.29 | 1.04 | 0.44 | 0.38 | 0.27 | 1.000 | 0.682 | 94.07 | 12.6 |
| 13.7 | 1.01 | 1.40 | 1.68 | -0.35 | -0.22 | 0.25 | 1.00 | 0.91 | 0.93 | 0.11 | 0.04 | 0.06 | 1.230 | 0.384 | 53.39 | 4.8 |
| 13.8 | 1.44 | 0.99 | 1.05 | -0.29 | -0.06 | -0.38 | 0.94 | 0.95 | 0.88 | 0.00 | -0.05 | 0.06 | 1.150 | 0.401 | 56.14 | 4.9 |
| 13.9 | 1.81 | 1.45 | 1.32 | -0.16 | 0.07 | 0.00 | 2.53 | 1.08 | 1.23 | 0.06 | 0.07 | 0.23 | 1.369 | 0.589 | 82.95 | 8.0 |
| 14.0 | 0.78 | 1.39 | 1.15 | -0.35 | -0.07 | -0.24 | 1.11 | 1.19 | 1.24 | 0.14 | 0.10 | 0.30 | 1.168 | 0.506 | 71.77 | 6.6 |
| 14.1 | 1.38 | 1.24 | 0.94 | -0.56 | -0.09 | -0.51 | 0.94 | 1.12 | 0.94 | -0.04 | 0.09 | 0.10 | 1.171 | 0.427 | 61.09 | 6.4 |
| 14.2 | 0.30 | 1.11 | 1.11 | 0.30 | -0.01 | -0.34 | 2.73 | 1.60 | 0.88 | -1.02 | 0.10 | -0.02 | 1.177 | 0.739 | 106.30 | 10.9 |
| 14.3 | 0.92 | 1.67 | 1.47 | 0.07 | -0.10 | -0.41 | 0.94 | 1.76 | 1.18 | -0.15 | 0.00 | -0.26 | 1.270 | 0.509 | 73.70 | 6.3 |
| 14.4 | 1.26 | 0.48 | 0.86 | 0.11 | 0.04 | 0.23 | 1.16 | 1.35 | 1.05 | -0.08 | 0.17 | 0.07 | 1.080 | 0.549 | 80.11 | 7.4 |
| 14.5 | 1.10 | 1.10 | 1.14 | -0.25 | -0.34 | -0.11 | 1.36 | 1.07 | 1.00 | 0.20 | -0.07 | 0.07 | 1.163 | 0.491 | 72.09 | 6.0 |
| 14.6 | 1.27 | 1.09 | 1.21 | -0.05 | -0.08 | -0.26 | 0.96 | 0.92 | 0.86 | -0.07 | 0.01 | -0.07 | 1.160 | 0.394 | 58.26 | 4.0 |
| 14.7 | 1.06 | 1.16 | 1.30 | -0.10 | -0.25 | -0.34 | 1.01 | 1.08 | 0.77 | 0.01 | -0.03 | -0.10 | 1.158 | 0.411 | 61.25 | 4.5 |
| 14.8 | 1.27 | 1.29 | 1.50 | -0.09 | -0.10 | -0.42 | 1.19 | 0.92 | 0.76 | -0.07 | -0.26 | 0.01 | 1.227 | 0.390 | 58.56 | 4.4 |
| 14.9 | 1.16 | 0.78 | 0.83 | -0.01 | 0.12 | 0.17 | 0.96 | 0.99 | 1.06 | -0.01 | -0.19 | -0.26 | 1.068 | 0.469 | 70.89 | 5.4 |
| 15.0 | 1.87 | 1.03 | 0.97 | -0.15 | 0.18 | 0.19 | 1.88 | 1.09 | 1.33 | 0.12 | 0.07 | -0.35 | 1.268 | 0.565 | 85.89 | 7.7 |
| 15.1 | 0.87 | 1.17 | 0.75 | -0.27 | -0.05 | -0.09 | 1.53 | 0.91 | 0.74 | -0.34 | 0.02 | -0.09 | 1.082 | 0.490 | 74.98 | 5.5 |
| 15.2 | 0.85 | 1.14 | 1.01 | 0.10 | -0.04 | -0.02 | 1.08 | 0.84 | 0.68 | -0.02 | 0.01 | -0.13 | 1.078 | 0.402 | 61.89 | 4.0 |
| 15.3 | 0.76 | 1.13 | 1.03 | -0.02 | -0.01 | 0.08 | 0.80 | 0.71 | 0.60 | 0.02 | -0.02 | -0.08 | 1.043 | 0.339 | 52.50 | 3.0 |
| 15.4 | 1.23 | 1.57 | 1.33 | 0.09 | -0.08 | -0.13 | 0.94 | 1.12 | 0.82 | 0.08 | -0.07 | -0.14 | 1.238 | 0.389 | 60.73 | 4.1 |
| 15.5 | 0.93 | 0.92 | 1.07 | -0.07 | 0.06 | 0.11 | 0.85 | 1.08 | 0.69 | -0.15 | 0.01 | -0.08 | 1.069 | 0.409 | 64.24 | 4.0 |
| 15.6 | 1.06 | 1.08 | 1.14 | -0.06 | 0.02 | 0.06 | 0.91 | 0.82 | 0.70 | -0.01 | -0.01 | -0.06 | 1.108 | 0.366 | 57.86 | 3.2 |
| 15.7 | 1.07 | 1.16 | 1.21 | -0.04 | -0.01 | 0.04 | 0.80 | 0.67 | 0.66 | -0.06 | -0.02 | -0.04 | 1.117 | 0.319 | 50.69 | 2.5 |
| 15.8 | 1.11 | 1.31 | 1.22 | -0.05 | 0.04 | 0.05 | 0.80 | 0.79 | 0.66 | -0.07 | -0.05 | -0.04 | 1.149 | 0.327 | 52.38 | 2.8 |
| 15.9 | 1.14 | 1.31 | 1.25 | -0.04 | 0.07 | 0.00 | 0.80 | 0.82 | 0.59 | -0.06 | 0.00 | -0.04 | 1.156 | 0.319 | 51.49 | 2.7 |
| 16.0 | 1.15 | 1.32 | 1.32 | -0.06 | 0.05 | 0.04 | 0.85 | 0.90 | 0.64 | -0.13 | 0.04 | -0.08 | 1.175 | 0.338 | 54.87 | 3.1 |
| 16.1 | 1.17 | 1.28 | 1.33 | -0.01 | 0.02 | 0.05 | 0.85 | 0.96 | 0.63 | -0.14 | 0.06 | -0.06 | 1.174 | 0.345 | 56.33 | 3.2 |
| 16.2 | 1.13 | 1.13 | 1.36 | 0.10 | -0.01 | 0.05 | 0.71 | 0.82 | 0.63 | -0.10 | 0.03 | -0.04 | 1.144 | 0.316 | 51.85 | 2.7 |
| 16.3 | 1.19 | 1.21 | 1.38 | 0.06 | -0.02 | 0.09 | 0.71 | 0.83 | 0.67 | -0.07 | 0.03 | -0.01 | 1.166 | 0.316 | 52.18 | 2.7 |
| 16.4 | 1.29 | 1.26 | 1.44 | 0.07 | -0.02 | 0.06 | 0.71 | 0.76 | 0.67 | -0.04 | 0.03 | -0.01 | 1.193 | 0.299 | 49.66 | 2.6 |
| 16.5 | 1.28 | 1.27 | 1.44 | 0.07 | -0.05 | 0.02 | 0.77 | 0.78 | 0.73 | -0.05 | 0.01 | -0.02 | 1.195 | 0.318 | 53.20 | 2.9 |
| 16.6 | 1.30 | 1.30 | 1.51 | 0.07 | -0.02 | 0.05 | 0.70 | 0.73 | 0.73 | -0.04 | -0.03 | -0.01 | 1.208 | 0.299 | 50.36 | 2.7 |
| 16.7 | 1.40 | 1.39 | 1.44 | 0.07 | -0.01 | 0.01 | 0.73 | 0.76 | 0.77 | -0.02 | 0.02 | -0.02 | 1.226 | 0.307 | 51.98 | 2.9 |
| 16.8 | 1.40 | 1.40 | 1.37 | 0.08 | -0.06 | 0.04 | 0.78 | 0.82 | 0.77 | -0.01 | 0.01 | -0.03 | 1.223 | 0.324 | 55.10 | 3.1 |
| 16.9 | 1.37 | 1.37 | 1.43 | 0.07 | -0.02 | 0.02 | 0.80 | 0.86 | 0.71 | 0.03 | -0.04 | -0.03 | 1.222 | 0.322 | 55.18 | 3.1 |
| 17.0 | 1.43 | 1.36 | 1.51 | 0.03 | -0.02 | 0.06 | 0.86 | 0.85 | 0.78 | 0.03 | -0.04 | -0.05 | 1.243 | 0.334 | 57.57 | 3.3 |
| 17.5 | 1.46 | 1.51 | 1.56 | 0.01 | 0.04 | 0.08 | 0.84 | 0.92 | 0.73 | 0.04 | -0.04 | 0.02 | 1.271 | 0.327 | 57.98 | 3.4 |
| 18.0 | 1.45 | 1.49 | 1.60 | 0.02 | 0.03 | 0.04 | 0.90 | 0.93 | 0.93 | 0.00 | -0.01 | 0.06 | 1.282 | 0.357 | 65.21 | 3.9 |
| 18.5 | 1.43 | 1.40 | 1.50 | 0.14 | 0.03 | 0.02 | 1.02 | 1.05 | 1.05 | -0.04 | -0.03 | -0.01 | 1.270 | 0.409 | 76.76 | 4.6 |
| 19.0 | 1.18 | 1.37 | 1.47 | -0.03 | 0.11 | 0.02 | 1.16 | 1.01 | 1.13 | 0.01 | 0.02 | -0.01 | 1.239 | 0.443 | 85.29 | 4.9 |
| 19.5 | 1.28 | 1.36 | 1.35 | 0.03 | 0.00 | 0.10 | 1.09 | 1.11 | 1.18 | 0.01 | 0.03 | -0.04 | 1.241 | 0.453 | 89.55 | 5.1 |
| 20.0 | 1.29 | 1.20 | 1.30 | 0.08 | -0.01 | 0.01 | 1.21 | 1.14 | 1.23 | 0.01 | 0.03 | 0.05 | 1.226 | 0.487 | 98.74 | 5.6 |
| 20.5 | 1.21 | 1.19 | 1.30 | 0.02 | -0.01 | 0.01 | 1.24 | 1.20 | 1.26 | 0.06 | 0.02 | 0.04 | 1.220 | 0.504 | 104.70 | 5.8 |
| 21.0 | 1.11 | 1.14 | 1.20 | 0.03 | 0.04 | 0.00 | 1.15 | 1.21 | 1.26 | 0.02 | -0.02 | 0.06 | 1.188 | 0.508 | 108.17 | 5.8 |
| 21.5 | 1.03 | 1.05 | 1.16 | 0.00 | 0.06 | 0.00 | 1.22 | 1.23 | 1.39 | 0.03 | -0.03 | 0.05 | 1.175 | 0.545 | 118.67 | 6.5 |
| 22.0 | 0.88 | 1.03 | 0.77 | -0.06 | 0.03 | -0.06 | 1.33 | 1.36 | 1.51 | 0.03 | 0.07 | 0.02 | 1.130 | 0.619 | 138.02 | 8.2 |
| 22.5 | 0.82 | 0.76 | 0.64 | -0.03 | -0.03 | -0.02 | 1.41 | 1.37 | 1.32 | -0.02 | 0.07 | 0.05 | 1.071 | 0.638 | 145.50 | 8.8 |
| 23.0 | 0.59 | 0.59 | 0.53 | 0.00 | 0.00 | -0.05 | 1.29 | 1.25 | 1.09 | 0.00 | 0.04 | 0.02 | 0.977 | 0.620 | 144.55 | 9.0 |
| 23.5 | 0.60 | 0.51 | 0.64 | -0.02 | -0.05 | -0.01 | 1.10 | 1.10 | 1.02 | 0.02 | 0.02 | 0.00 | 0.951 | 0.566 | 134.74 | 7.8 |
| 24.0 | 0.50 | 0.57 | 0.55 | -0.01 | -0.02 | -0.02 | 0.98 | 0.92 | 0.98 | 0.03 | 0.02 | 0.02 | 0.907 | 0.530 | 128.97 | 7.4 |
| 24.5 | 0.56 | 0.60 | 0.60 | -0.02 | -0.06 | -0.01 | 0.89 | 0.92 | 0.89 | 0.04 | 0.03 | 0.01 | 0.911 | 0.495 | 122.85 | 6.5 |
| 25.0 | 0.50 | 0.53 | 0.55 | -0.02 | -0.05 | -0.02 | 0.84 | 0.82 | 0.87 | -0.01 | 0.02 | -0.01 | 0.872 | 0.484 | 122.67 | 6.7 |

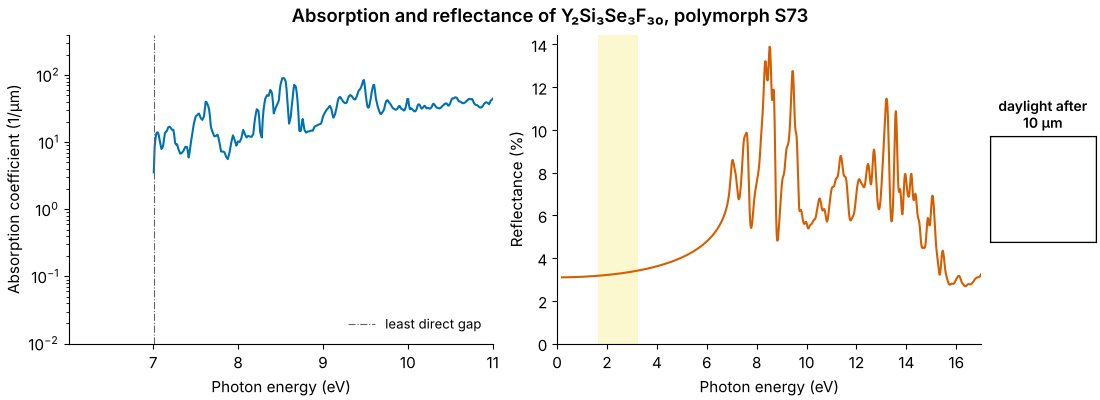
The absorption coefficient of the mean permittivity (left), and the reflectance face on as a mean over polarisations, smoothed by 0.05 eV (middle), moved up by 1.24 eV to HSE06's gap. Yellow marks the visible range. The square is the colour of daylight after 10 µm of the crystal, with no loss to reflection.

Daylight that has passed 10 µm of the crystal has the CIELAB coordinates L* 100, a* 0, b* 0, which is colourless. With no shift it has L* 100, a* 0, b* 0, which is colourless. Daylight and the eye are the CIE's standards, D65 and the observer of 1931.

These are the most prominent peaks of the mean ε₂ between bands below 17 eV, after smoothing by 0.1 eV. The shares are those of the transitions within 0.25 eV of each, by the shells on which they start and end.

| Energy (eV) | ε₂ | Largest shares |
| --- | --- | --- |
| 7.58 | 0.98 | F p → Se p 46% and F p → F p 28% |
| 8.48 | 2.01 | F p → Se p 42% and F p → F p 28% |
| 9.42 | 1.71 | F p → Se p 40% and F p → F p 30% |
| 11.44 | 1.48 | F p → Y d 35%, F p → Se p 25% and F p → F p 22% |
| 12.66 | 1.59 | F p → Y d 45%, F p → F p 17% and F p → Se p 16% |
| 13.14 | 1.75 | F p → Y d 39%, F p → F p 18% and F p → Se p 16% |

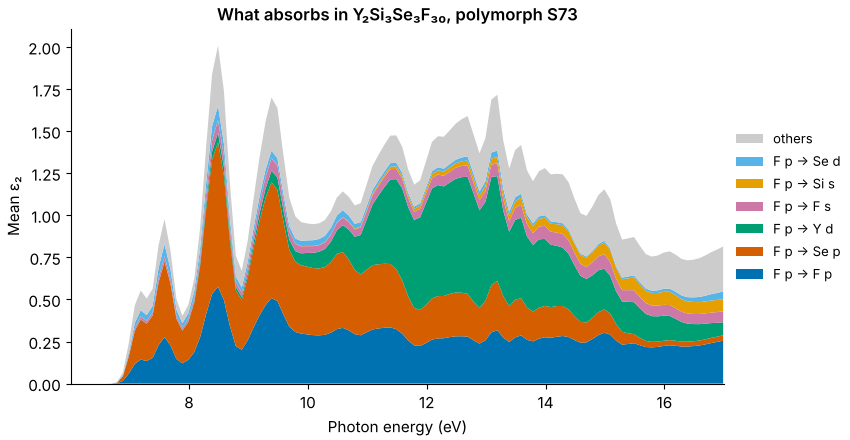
The mean ε₂, moved up by 1.24 eV to HSE06's gap, smoothed by 0.1 eV and split by the shells on which its transitions start and end. The shares are those at the coarser mesh's points, by the states' weights in the atoms' spheres.

#### Energy loss and films

A fast electron loses energy in proportion to −Im(1/ε), which peaks at a plasmon, where ε₁ passes through zero. A peak at which ε₁ stays far from zero comes from transitions between bands, and the main plasmon can lie above the range shown. Local fields, which are left out, move such peaks, and transitions above 30 eV count here only by their static part. The curve is highest near the end of its range, and isn't reliable there, since local fields can damp such a rise strongly and the calculated bands are running out.

A free-standing film of thickness d passes the share |(1 − r²) e^(iδ) / (1 − r² e^(2iδ))|² of the light, with r = (√ε − 1)/(√ε + 1) and δ = 2π √ε d/λ. The table gives it in %, for the mean permittivity.

| Wavelength (nm) | 50 nm | 200 nm | 1000 nm |
| --- | --- | --- | --- |
| 193 | 94.2 | 85.3 | 82.5 |
| 248 | 86.5 | 85.8 | 97.9 |
| 355 | 87.9 | 89.2 | 94.5 |
| 405 | 89.5 | 87.8 | 96.7 |
| 486 | 91.7 | 95.8 | 99.5 |
| 589 | 93.8 | 99.9 | 98.2 |
| 656 | 94.8 | 98.1 | 89.5 |
| 1064 | 97.8 | 88.4 | 91.6 |
| 1550 | 98.9 | 90.0 | 97.1 |
| 2500 | 99.6 | 94.6 | 97.6 |

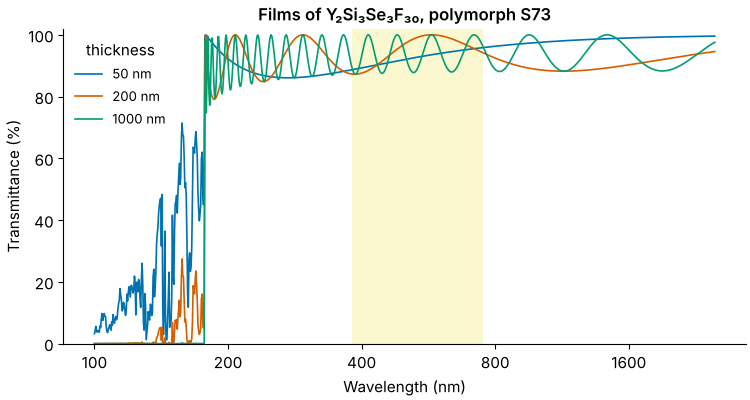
The transmittance of free-standing films of fine grains, with their interference fringes, moved up by 1.24 eV to HSE06's gap. Yellow marks the visible range.

#### Refractive index

Under the gap the principal indices are the roots of the tensor's eigenvalues, and the birefringence is the greatest less the least. The lattice's part, which lowers the index in the infrared, is left out.

| Wavelength (nm) | Least | Middle | Greatest | Mean | Birefringence |
| --- | --- | --- | --- | --- | --- |
| 193 | 1.546 | 1.611 | 1.650 | 1.602 | 0.103 |
| 248 | 1.469 | 1.503 | 1.534 | 1.502 | 0.065 |
| 355 | 1.433 | 1.458 | 1.484 | 1.458 | 0.051 |
| 405 | 1.426 | 1.450 | 1.475 | 1.450 | 0.049 |
| 486 | 1.420 | 1.443 | 1.466 | 1.443 | 0.046 |
| 589 | 1.415 | 1.437 | 1.460 | 1.438 | 0.045 |
| 656 | 1.413 | 1.435 | 1.458 | 1.435 | 0.044 |
| 1064 | 1.409 | 1.430 | 1.452 | 1.430 | 0.043 |
| 1550 | 1.408 | 1.428 | 1.450 | 1.429 | 0.042 |
| 2500 | 1.407 | 1.427 | 1.449 | 1.428 | 0.042 |
| 5000 | 1.406 | 1.427 | 1.448 | 1.427 | 0.042 |

The Abbe number is (n₅₈₉ − 1)/(n₄₈₆ − n₆₅₆) = 0.4376/0.00725 = 60. Infrared phonons and excitons, which are missing, would both lower it.

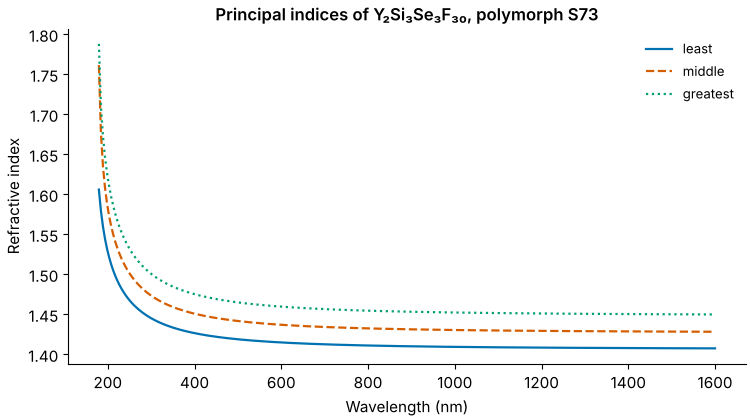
The three principal refractive indices where the crystal doesn't absorb by direct transitions, moved up by 1.24 eV to HSE06's gap. The lattice's part is left out.

Up to 5.26 eV the mean permittivity fits Sellmeier's form n² = 1.4820 + 0.5554 λ²/(λ² − 0.01742), with λ in µm, and misses by 2.1e-04 as a root mean square. From it come the group index, n − λ dn/dλ, and the dispersion of the group velocity, λ³/(2πc²) d²n/dλ². The lattice's part, which turns the dispersion negative in the infrared, is left out.

| Wavelength (nm) | Index | Group index | Dispersion (fs²/mm) |
| --- | --- | --- | --- |
| 248 | 1.502 | 1.706 | 398 |
| 355 | 1.458 | 1.529 | 160 |
| 405 | 1.450 | 1.501 | 126 |
| 486 | 1.443 | 1.476 | 94 |
| 589 | 1.438 | 1.459 | 72 |
| 656 | 1.436 | 1.453 | 62 |
| 1064 | 1.430 | 1.437 | 36 |
| 1550 | 1.429 | 1.432 | 24 |
| 2500 | 1.428 | 1.429 | 15 |

#### Excitons

The gap is indirect, so this is the exciton between the two band edges, and not the one that light makes directly. The band structure's run gave the edges' curvatures along x, y and z, as inverse masses in units of the free electron's: 0.010, 0.026, 0.031 for holes and 0.325, 0.042, 0.010 for electrons. Their means are 0.022 and 0.126, so the reduced mass is μ = 1/(0.022 + 0.126) = 6.757. With the electronic permittivity ε = 2.04, the hydrogen model binds an exciton by 13.606 eV × μ/ε² = 22152 meV, at a radius of 0.529 Å × ε/μ = 0.2 Å. That radius is under 8 Å, the least at which the model is trusted here, so the number only says that the exciton is tightly bound.

#### Error bars

Each value was found again from the coarser mesh's spectrum, and with the gap raised by its own error bar. Its error bar is the root of the sum of the two changes' squares. That covers the sampling of the Brillouin zone alone. The last column has each value with r²SCAN+rVV10's own gap, and so shows how much it hangs on the functional. Neither covers excitons, local fields or the lattice's motion.

|  | Finer mesh | Coarser mesh | Gap raised by its error bar | ± | With no shift |
| --- | --- | --- | --- | --- | --- |
| Mean electronic permittivity after the shift | 2.037 | 2.043 | 2.037 | 0.006 | 2.141 |
| Least principal permittivity | 1.978 | 1.981 | 1.978 | 0.004 | 2.070 |
| Greatest principal permittivity | 2.098 | 2.106 | 2.098 | 0.008 | 2.213 |
| Mean index at 589 nm | 1.4376 | 1.4396 | 1.4376 | 0.0020 | 1.4784 |
| Birefringence at 589 nm without local fields | 0.0449 | 0.0466 | 0.0449 | 0.0018 | 0.0534 |
| Abbe number | 60.3 | 60.1 | 60.4 | 0.2 | 43.9 |
| Energy at which absorption first reaches 1 per µm (eV) | 7.007 | 7.011 | 7.009 | 0.004 | 5.769 |
| Absorption 0.5 eV above the least direct gap (1/µm) | 24.66 | 23.70 | 24.60 | 0.96 | 20.47 |
| Absorption 1 eV above the least direct gap (1/µm) | 10.22 | 11.05 | 10.15 | 0.83 | 8.55 |
| Reflectance at 589 nm (%) | 3.22 | 3.25 | 3.22 | 0.02 | 3.73 |

The error bar of HSE06's gaps is the 0.0021 eV between its two meshes, and covers the mesh alone.

#### Limits

The shift rests on HSE06. Another hybrid can give another gap, which the error bars don't cover.

The exciton's radius is too small for the hydrogen model, so its binding is only a rough size.

Local fields differ between the axes, so they can change the birefringence by far more than its error bar here. A self-consistent response to a field includes them, and this spectrum doesn't.



Further known sources of error: the limited number of empty bands.

## Carrier masses of Y2Si3Se3F30 (S73)

The bands are VASP's, in r²SCAN, with a Hubbard U where the polymorph has one.

The values are those of state S73, which stands for the polymorph.

### The bands

The cell, in Å, is the one relaxed in r²SCAN+rVV10, with 38 atoms. Tensors below are in its Cartesian frame, directions in square brackets are the nearest short multiples of its vectors, within 8°, and k-points are fractions of its reciprocal vectors.

```
    6.2873     0.0011    -0.0023
   -1.3598     7.5764    -0.0139
   -1.8031    -1.8929    11.1351
```

The density was found in r²SCAN without spin–orbit coupling, in VASP, with plane waves to 500 eV on a 4×4×3 mesh. rVV10, which serves the forces, is left out.

VASP printed these iterations, with the energy, its change and the residuals:

```
       N       E                     dE             d eps       ncg     rms          rms(c)
DAV:   1    -0.316388864025E+03   -0.31639E+03   -0.63428E+00 11703   0.153E+01    0.444E+00
DAV:   2    -0.316257766463E+03    0.13110E+00   -0.77218E-01 12711   0.523E+00    0.301E+00
DAV:   3    -0.316251508464E+03    0.62580E-02   -0.93344E-02 12495   0.145E+00    0.146E+00
DAV:   4    -0.316250352300E+03    0.11562E-02   -0.17671E-02 13026   0.934E-01    0.480E-01
DAV:   5    -0.316248292193E+03    0.20601E-02   -0.39426E-03 13296   0.447E-01    0.143E-01
DAV:   6    -0.316248293851E+03   -0.16587E-05   -0.18275E-03 13053   0.219E-01    0.109E-01
DAV:   7    -0.316248156427E+03    0.13742E-03   -0.23900E-04  8985   0.183E-01    0.252E-02
DAV:   8    -0.316248119906E+03    0.36521E-04   -0.34722E-04  8967   0.905E-02    0.317E-02
DAV:   9    -0.316248069825E+03    0.50081E-04   -0.42369E-05  6204   0.740E-02    0.176E-02
DAV:  10    -0.316248081809E+03   -0.11984E-04   -0.83520E-05  6780   0.492E-02    0.803E-03
DAV:  11    -0.316248087802E+03   -0.59931E-05   -0.34989E-05  5709   0.400E-02
   1 F= -.31624809E+03 E0= -.31624809E+03  d E =-.197749E-13
```

Transport needs the bands' slopes within a few kT of each edge, which a uniform mesh smooths over where a valley is narrow. So the levels were found on an 8×6×4 mesh. No band bends sharply enough near an edge to need a finer spacing there. The mesh has 100 distinct k-points. 22 valence and 4 conduction bands come within 1.2 eV of the edges, and BoltzTraP2 fitted each by a Fourier series that reaches 90 Å in real space. The density, the levels and the fit took 841 s on 60 CPUs (Intel Xeon).

These are the levels in eV that VASP returned at those k-points, beginning with the nearest to either edge. V1 is the highest valence level and C1 the lowest conduction level.

| k | V3 | V2 | V1 | C1 | C2 | C3 |
| --- | --- | --- | --- | --- | --- | --- |
| (0.5, 0, 0.5) | −2.3886 | −2.2018 | −2.1088 | 3.6814 | 3.8290 | 4.3277 |
| (0, 0.5, 0.5) | −2.3845 | −2.2333 | −2.0801 | 3.8238 | 3.9374 | 4.1466 |
| (0.5, 0, 0.25) | −2.3878 | −2.2036 | −2.1103 | 3.6824 | 3.8285 | 4.3302 |
| (0.125, 0.5, 0.5) | −2.3854 | −2.2300 | −2.0811 | 3.8040 | 3.9043 | 4.1938 |
| (0.125, 0.5, 0.25) | −2.3854 | −2.2318 | −2.0812 | 3.8084 | 3.9004 | 4.1949 |
| (0.25, 0.5, 0.25) | −2.3837 | −2.2248 | −2.0813 | 3.7584 | 3.8586 | 4.2723 |
| (0.5, 0, 0) | −2.3869 | −2.2053 | −2.1114 | 3.6835 | 3.8280 | 4.3329 |
| (0, 0.5, 0.25) | −2.3842 | −2.2343 | −2.0829 | 3.8270 | 3.9347 | 4.1480 |
| (0.125, −0.333, 0.25) | −2.3899 | −2.2339 | −2.0834 | 3.8103 | 3.8958 | 4.2051 |
| (0.25, 0.5, 0.5) | −2.3833 | −2.2226 | −2.0834 | 3.7544 | 3.8618 | 4.2716 |
| (0.375, 0.5, 0.25) | −2.3767 | −2.2170 | −2.0834 | 3.7123 | 3.8328 | 4.3284 |
| (0.5, 0.167, 0.25) | −2.3881 | −2.2021 | −2.1053 | 3.6848 | 3.8280 | 4.3356 |
| (0.5, 0.167, 0.5) | −2.3875 | −2.2049 | −2.1030 | 3.6848 | 3.8275 | 4.3321 |
| (0.25, −0.333, 0.25) | −2.3889 | −2.2241 | −2.0843 | 3.7569 | 3.8601 | 4.2767 |
| (0, 0.333, 0.5) | −2.3873 | −2.2339 | −2.0848 | 3.8252 | 3.9339 | 4.1519 |
| (0, 0.333, −0.25) | −2.3887 | −2.2406 | −2.0853 | 3.8294 | 3.9306 | 4.1535 |
| (0.375, 0.5, 0.5) | −2.3764 | −2.2160 | −2.0854 | 3.7096 | 3.8347 | 4.3271 |
| (0, 0.5, 0) | −2.3841 | −2.2354 | −2.0857 | 3.8303 | 3.9318 | 4.1493 |
| (0.125, 0.333, 0.5) | −2.3863 | −2.2346 | −2.0857 | 3.8018 | 3.9108 | 4.1855 |
| (0.5, 0.167, 0) | −2.3868 | −2.2048 | −2.1065 | 3.6872 | 3.8261 | 4.3377 |
| (0.5, 0.167, −0.25) | −2.3863 | −2.2077 | −2.1043 | 3.6872 | 3.8256 | 4.3342 |
| (0.125, 0.5, −0.25) | −2.3853 | −2.2298 | −2.0859 | 3.8071 | 3.9016 | 4.1952 |
| (0.5, 0.5, 0.5) | −2.3722 | −2.2135 | −2.0859 | 3.6928 | 3.8251 | 4.3459 |
| (0.125, 0.5, 0) | −2.3853 | −2.2316 | −2.0860 | 3.8118 | 3.8974 | 4.1964 |
| (0.125, −0.333, 0.5) | −2.3883 | −2.2267 | −2.0860 | 3.8059 | 3.8993 | 4.2037 |
| (0.25, 0.5, 0) | −2.3840 | −2.2227 | −2.0865 | 3.7614 | 3.8554 | 4.2751 |
| (0.5, 0.5, 0.25) | −2.3727 | −2.2120 | −2.0870 | 3.6949 | 3.8233 | 4.3490 |
| (0.125, 0.333, 0.25) | −2.3871 | −2.2325 | −2.0873 | 3.8038 | 3.9083 | 4.1871 |
| (0.375, 0.5, 0) | −2.3772 | −2.2140 | −2.0874 | 3.7145 | 3.8305 | 4.3325 |
| (0.125, −0.333, 0) | −2.3912 | −2.2330 | −2.0877 | 3.8102 | 3.8950 | 4.2077 |
| (0.5, 0.5, 0) | −2.3731 | −2.2102 | −2.0879 | 3.6970 | 3.8216 | 4.3524 |
| (0.25, 0.333, 0.25) | −2.3842 | −2.2252 | −2.0880 | 3.7543 | 3.8635 | 4.2619 |
| (0, 0.333, 0.25) | −2.3880 | −2.2328 | −2.0881 | 3.8260 | 3.9327 | 4.1536 |
| (0.375, −0.333, 0.25) | −2.3837 | −2.2149 | −2.0882 | 3.7106 | 3.8344 | 4.3271 |
| (0.25, 0.333, 0.5) | −2.3833 | −2.2276 | −2.0883 | 3.7524 | 3.8653 | 4.2607 |
| (0.25, −0.333, 0.5) | −2.3882 | −2.2173 | −2.0883 | 3.7534 | 3.8629 | 4.2759 |
| (0, 0.333, 0) | −2.3897 | −2.2394 | −2.0886 | 3.8302 | 3.9294 | 4.1552 |
| (0.25, 0.5, −0.25) | −2.3837 | −2.2205 | −2.0887 | 3.7572 | 3.8589 | 4.2745 |
| (0.125, 0.333, −0.25) | −2.3870 | −2.2391 | −2.0888 | 3.8070 | 3.9066 | 4.1870 |
| (0.25, −0.333, 0) | −2.3903 | −2.2212 | −2.0890 | 3.7570 | 3.8592 | 4.2814 |
| (0.5, 0.333, 0.5) | −2.3796 | −2.2106 | −2.0915 | 3.6906 | 3.8255 | 4.3413 |
| (0.375, 0.5, −0.25) | −2.3769 | −2.2129 | −2.0894 | 3.7117 | 3.8325 | 4.3311 |
| (0.5, 0.333, 0.25) | −2.3809 | −2.2070 | −2.0931 | 3.6910 | 3.8254 | 4.3451 |
| (0.375, −0.333, 0.5) | −2.3840 | −2.2106 | −2.0902 | 3.7077 | 3.8367 | 4.3260 |
| (0.375, 0.333, 0.25) | −2.3805 | −2.2149 | −2.0903 | 3.7086 | 3.8345 | 4.3208 |
| (0.125, −0.333, −0.25) | −2.3894 | −2.2255 | −2.0904 | 3.8059 | 3.8986 | 4.2063 |
| (0.125, −0.167, 0.25) | −2.3921 | −2.2397 | −2.0904 | 3.8077 | 3.8987 | 4.2076 |
| (0.125, 0.333, 0) | −2.3879 | −2.2370 | −2.0905 | 3.8091 | 3.9041 | 4.1886 |
| (0.375, 0.333, 0.5) | −2.3794 | −2.2175 | −2.0907 | 3.7075 | 3.8350 | 4.3190 |
| (0, 0.167, −0.25) | −2.3939 | −2.2475 | −2.0914 | 3.8312 | 3.9248 | 4.1643 |
| (0.375, −0.333, 0) | −2.3853 | −2.2106 | −2.0921 | 3.7107 | 3.8339 | 4.3325 |
| (0.5, 0.333, −0.25) | −2.3789 | −2.2114 | −2.0932 | 3.6935 | 3.8230 | 4.3436 |
| (0.5, 0.333, 0) | −2.3802 | −2.2077 | −2.0948 | 3.6939 | 3.8229 | 4.3474 |
| (0.125, −0.167, 0) | −2.3943 | −2.2426 | −2.0926 | 3.8068 | 3.8984 | 4.2113 |
| (0, 0.167, 0) | −2.3970 | −2.2496 | −2.0927 | 3.8302 | 3.9251 | 4.1666 |
| (0.25, 0.333, 0) | −2.3846 | −2.2269 | −2.0928 | 3.7595 | 3.8589 | 4.2637 |
| (0.25, 0.333, −0.25) | −2.3835 | −2.2292 | −2.0929 | 3.7575 | 3.8609 | 4.2625 |
| (0.25, −0.167, 0.25) | −2.3887 | −2.2266 | −2.0929 | 3.7521 | 3.8661 | 4.2709 |
| (0.25, −0.333, −0.25) | −2.3897 | −2.2144 | −2.0933 | 3.7534 | 3.8620 | 4.2806 |
| (0, 0.167, 0.5) | −2.3913 | −2.2360 | −2.0940 | 3.8286 | 3.9270 | 4.1622 |
| (0, 0, 0) | −2.3991 | −2.2560 | −2.0943 | 3.8302 | 3.9230 | 4.1720 |
| (0.375, −0.333, −0.25) | −2.3856 | −2.2062 | −2.0945 | 3.7078 | 3.8362 | 4.3314 |
| (0.375, 0.333, 0) | −2.3803 | −2.2146 | −2.0946 | 3.7125 | 3.8310 | 4.3234 |
| (0.125, 0.167, 0.5) | −2.3896 | −2.2349 | −2.0950 | 3.8016 | 3.9117 | 4.1878 |
| (0.375, 0.333, −0.25) | −2.3790 | −2.2171 | −2.0951 | 3.7113 | 3.8316 | 4.3216 |
| (0, 0.167, 0.25) | −2.3943 | −2.2384 | −2.0952 | 3.8276 | 3.9271 | 4.1644 |
| (0.125, 0.167, 0.25) | −2.3926 | −2.2351 | −2.0952 | 3.8013 | 3.9111 | 4.1901 |
| (0.125, −0.167, 0.5) | −2.3903 | −2.2287 | −2.0952 | 3.8062 | 3.9000 | 4.2058 |
| (0.125, 0.167, −0.25) | −2.3909 | −2.2457 | −2.0953 | 3.8061 | 3.9078 | 4.1902 |
| (0.125, 0.167, 0) | −2.3941 | −2.2457 | −2.0955 | 3.8057 | 3.9073 | 4.1924 |
| (0.125, 0, 0) | −2.3948 | −2.2500 | −2.0961 | 3.8049 | 3.9040 | 4.2039 |
| (0.125, 0, 0.25) | −2.3931 | −2.2402 | −2.0962 | 3.8034 | 3.9061 | 4.2004 |
| (0, 0, 0.25) | −2.3957 | −2.2468 | −2.0963 | 3.8304 | 3.9232 | 4.1696 |
| (0.25, −0.167, 0) | −2.3902 | −2.2275 | −2.0964 | 3.7517 | 3.8654 | 4.2763 |
| (0.125, −0.167, −0.25) | −2.3926 | −2.2318 | −2.0975 | 3.8053 | 3.8996 | 4.2094 |
| (0.25, 0.167, 0.25) | −2.3895 | −2.2239 | −2.0976 | 3.7485 | 3.8703 | 4.2562 |
| (0.25, 0.167, 0.5) | −2.3873 | −2.2253 | −2.0981 | 3.7486 | 3.8705 | 4.2543 |
| (0.25, −0.167, 0.5) | −2.3890 | −2.2172 | −2.0981 | 3.7507 | 3.8669 | 4.2695 |
| (0.375, 0, 0.5) | −2.3883 | −2.2077 | −2.1071 | 3.6998 | 3.8407 | 4.3088 |
| (0, 0, 0.5) | −2.3928 | −2.2371 | −2.0985 | 3.8307 | 3.9235 | 4.1673 |
| (0.375, −0.167, 0.25) | −2.3870 | −2.2133 | −2.0987 | 3.7048 | 3.8381 | 4.3182 |
| (0.375, 0, 0.25) | −2.3879 | −2.2108 | −2.1053 | 3.7001 | 3.8407 | 4.3107 |
| (0.125, 0, −0.25) | −2.3922 | −2.2424 | −2.0994 | 3.8056 | 3.9038 | 4.2016 |
| (0.25, 0, 0.25) | −2.3892 | −2.2263 | −2.0995 | 3.7477 | 3.8712 | 4.2607 |
| (0.125, 0, 0.5) | −2.3907 | −2.2322 | −2.0997 | 3.8041 | 3.9060 | 4.1982 |
| (0.375, 0, −0.25) | −2.3875 | −2.2108 | −2.1095 | 3.7012 | 3.8396 | 4.3126 |
| (0.25, 0.167, 0) | −2.3897 | −2.2312 | −2.1001 | 3.7530 | 3.8664 | 4.2586 |
| (0.375, 0, 0) | −2.3871 | −2.2141 | −2.1078 | 3.7016 | 3.8396 | 4.3145 |
| (0.25, 0.167, −0.25) | −2.3873 | −2.2328 | −2.1005 | 3.7531 | 3.8666 | 4.2567 |
| (0.375, 0.167, 0.25) | −2.3879 | −2.2102 | −2.1017 | 3.7022 | 3.8387 | 4.3120 |
| (0.375, 0.167, 0.5) | −2.3870 | −2.2126 | −2.1017 | 3.7022 | 3.8383 | 4.3099 |
| (0.25, 0, 0) | −2.3890 | −2.2334 | −2.1012 | 3.7496 | 3.8691 | 4.2650 |
| (0.375, −0.167, 0.5) | −2.3881 | −2.2072 | −2.1012 | 3.7031 | 3.8393 | 4.3168 |
| (0.375, −0.167, −0.25) | −2.3889 | −2.2050 | −2.1053 | 3.7029 | 3.8393 | 4.3221 |
| (0.25, −0.167, −0.25) | −2.3901 | −2.2177 | −2.1017 | 3.7504 | 3.8663 | 4.2750 |
| (0.375, −0.167, 0) | −2.3877 | −2.2114 | −2.1025 | 3.7046 | 3.8381 | 4.3235 |
| (0.25, 0, 0.5) | −2.3884 | −2.2204 | −2.1031 | 3.7480 | 3.8711 | 4.2586 |
| (0.375, 0.167, −0.25) | −2.3864 | −2.2161 | −2.1048 | 3.7055 | 3.8356 | 4.3123 |
| (0.375, 0.167, 0) | −2.3874 | −2.2136 | −2.1048 | 3.7056 | 3.8359 | 4.3145 |
| (0.25, 0, −0.25) | −2.3881 | −2.2276 | −2.1046 | 3.7499 | 3.8690 | 4.2630 |

BoltzTraP2 returned −2.0801 eV for the valence band's top and 3.6814 eV for the conduction band's bottom. Their difference is a gap of 5.762 eV, against 5.755 eV in the run that relaxed the cell, which had rVV10 and other settings. A semilocal gap is too narrow, and a hybrid functional widens it by mixing in exact exchange. In separate runs in our DFT code, the dielectric-dependent hybrid of r²SCAN made this state's gap 4.579 eV wider than r²SCAN did, so for transport the two sides were moved that much further apart. That matters only for carriers that heat excites across it, and leaves the masses as they are.

A series can swing between its points, so 40 further k-points beside the edges were calculated and kept out of the fit:

| k | V1 calculated | V1 fitted | C1 calculated | C1 fitted |
| --- | --- | --- | --- | --- |
| (0.005, −0.488, 0.243) | −2.0829 | −2.0828 | 3.8273 | 3.8273 |
| (−0.014, −0.491, 0.289) | −2.0825 | −2.0824 | 3.8259 | 3.8260 |
| (0.035, 0.468, 0.274) | −2.0823 | −2.0823 | 3.8246 | 3.8247 |
| (−0.028, 0.441, 0.352) | −2.0826 | −2.0827 | 3.8238 | 3.8238 |
| (0.005, −0.488, 0.493) | −2.0802 | −2.0801 | 3.8237 | 3.8238 |
| (−0.014, −0.491, −0.461) | −2.0802 | −2.0802 | 3.8236 | 3.8236 |
| (0.035, 0.468, −0.476) | −2.0804 | −2.0805 | 3.8221 | 3.8221 |
| (−0.028, 0.441, −0.398) | −2.0807 | −2.0807 | 3.8244 | 3.8244 |
| (0.13, −0.488, 0.243) | −2.0811 | −2.0811 | 3.8072 | 3.8071 |
| (0.111, −0.491, 0.289) | −2.0807 | −2.0807 | 3.8118 | 3.8118 |
| (0.16, 0.468, 0.274) | −2.0812 | −2.0813 | 3.7950 | 3.7950 |
| (0.097, 0.441, 0.352) | −2.0813 | −2.0814 | 3.8124 | 3.8124 |
| (0.13, −0.488, 0.493) | −2.0811 | −2.0811 | 3.8025 | 3.8025 |
| (0.111, −0.491, −0.461) | −2.0815 | −2.0815 | 3.8083 | 3.8082 |
| (0.16, 0.468, −0.476) | −2.0823 | −2.0823 | 3.7914 | 3.7914 |
| (0.097, 0.441, −0.398) | −2.0826 | −2.0826 | 3.8120 | 3.8120 |
| (0.255, −0.488, 0.243) | −2.0814 | −2.0813 | 3.7562 | 3.7563 |
| (0.236, −0.491, 0.289) | −2.0808 | −2.0808 | 3.7638 | 3.7638 |
| (0.285, 0.468, 0.274) | −2.0821 | −2.0821 | 3.7425 | 3.7426 |
| (0.222, 0.441, 0.352) | −2.0818 | −2.0819 | 3.7675 | 3.7676 |
| (−0.495, 0.012, −0.007) | −2.1114 | −2.1114 | 3.6835 | 3.6836 |
| (0.486, 0.009, 0.039) | −2.1113 | −2.1113 | 3.6837 | 3.6837 |
| (−0.465, −0.032, 0.024) | −2.1110 | −2.1110 | 3.6852 | 3.6852 |
| (0.472, −0.059, 0.102) | −2.1098 | −2.1097 | 3.6850 | 3.6850 |
| (−0.495, 0.012, 0.243) | −2.1104 | −2.1105 | 3.6825 | 3.6824 |
| (0.486, 0.009, 0.289) | −2.1095 | −2.1097 | 3.6823 | 3.6823 |
| (−0.465, −0.032, 0.274) | −2.1100 | −2.1102 | 3.6843 | 3.6843 |
| (0.472, −0.059, 0.352) | −2.1078 | −2.1079 | 3.6836 | 3.6836 |
| (−0.495, 0.012, 0.493) | −2.1088 | −2.1088 | 3.6815 | 3.6815 |
| (0.486, 0.009, −0.461) | −2.1089 | −2.1089 | 3.6817 | 3.6817 |
| (−0.465, −0.032, −0.476) | −2.1083 | −2.1084 | 3.6830 | 3.6830 |
| (0.472, −0.059, −0.398) | −2.1087 | −2.1087 | 3.6829 | 3.6829 |
| (−0.495, 0.178, 0.243) | −2.1047 | −2.1047 | 3.6853 | 3.6853 |
| (0.486, 0.175, 0.289) | −2.1040 | −2.1041 | 3.6850 | 3.6850 |
| (−0.465, 0.135, 0.274) | −2.1073 | −2.1072 | 3.6853 | 3.6853 |
| (0.472, 0.108, 0.352) | −2.1067 | −2.1068 | 3.6835 | 3.6835 |
| (−0.495, 0.178, 0.493) | −2.1022 | −2.1022 | 3.6852 | 3.6852 |
| (0.486, 0.175, −0.461) | −2.1025 | −2.1025 | 3.6857 | 3.6856 |
| (−0.465, 0.135, −0.476) | −2.1046 | −2.1045 | 3.6855 | 3.6855 |
| (0.472, 0.108, −0.398) | −2.1066 | −2.1066 | 3.6846 | 3.6846 |

Over all the bands, weighted by how near each level is to its edge, the root mean square miss is 0.1 meV. The series doesn't overshoot the calculated edges.

### Valleys and band edges

A valley is a minimum of a band's distance from the gap. Minima with a barrier of under 15 meV between them count as one valley, which is placed at a point of symmetry if it holds one, and its depth is that of its lowest point. These lie within 0.3 eV of their edge. Copies are those that symmetry makes, less any that are joined in that way, and more copies or bands hold more carriers at the same energy.

| Carriers | k | Depth (eV) | Copies | Bands |
| --- | --- | --- | --- | --- |
| holes | (0, 0.5, 0.5) | 0.000 | 1 | 1 |
| holes | (0.5, 0, 0.5) | 0.121 | 1 | 1 |
| holes | (0.5, 0.5, 0.5) | 0.292 | 1 | 1 |
| electrons | (0.5, 0, 0.5) | 0.000 | 1 | 1 |
| electrons | (0.5, 0.5, 0) | 0.140 | 1 | 1 |

The highest valence band is 0.03 eV wide among the calculated points, and the lowest conduction band 0.15 eV.

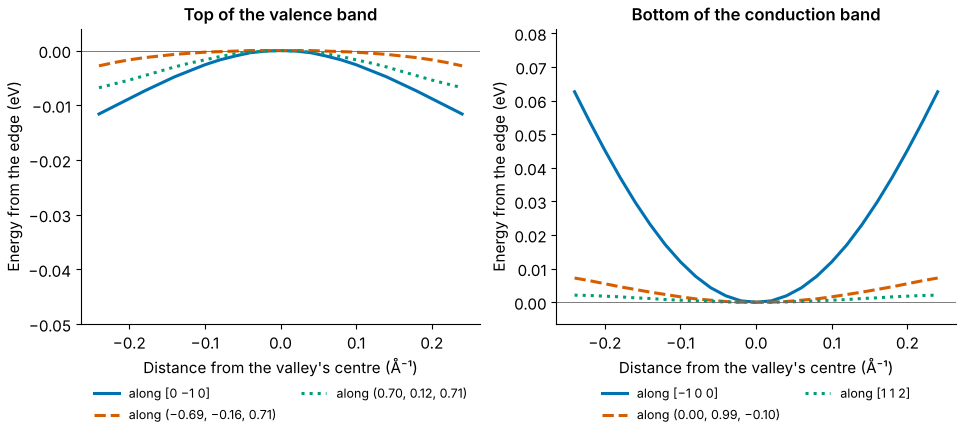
The interpolated bands of Y2Si3Se3F30 (S73) near each edge, in r²SCAN, along the three principal axes of that side's conductivity. Thick lines are the band at the edge, and thin ones any of the next three that come into view. The two panels have their own scales.

The band at the holes' edge, in eV from that edge, through k = (0, 0.5, 0.5):

| Distance (Å⁻¹) | Along [0 −1 0] | Along (−0.69, −0.16, 0.71) | Along (0.70, 0.12, 0.71) |
| --- | --- | --- | --- |
| −0.24 | −0.0116 | −0.0028 | −0.0068 |
| −0.22 | −0.0102 | −0.0022 | −0.0061 |
| −0.20 | −0.0088 | −0.0017 | −0.0054 |
| −0.18 | −0.0074 | −0.0013 | −0.0046 |
| −0.16 | −0.0061 | −0.0010 | −0.0038 |
| −0.14 | −0.0048 | −0.0007 | −0.0030 |
| −0.12 | −0.0037 | −0.0005 | −0.0023 |
| −0.10 | −0.0026 | −0.0003 | −0.0017 |
| −0.08 | −0.0017 | −0.0002 | −0.0011 |
| −0.06 | −0.0010 | −0.0001 | −0.0006 |
| −0.04 | −0.0004 | 0.0000 | −0.0003 |
| −0.02 | −0.0001 | 0.0000 | −0.0001 |
| 0.00 | 0.0000 | 0.0000 | 0.0000 |
| 0.02 | −0.0001 | 0.0000 | −0.0001 |
| 0.04 | −0.0004 | 0.0000 | −0.0003 |
| 0.06 | −0.0010 | −0.0001 | −0.0006 |
| 0.08 | −0.0017 | −0.0002 | −0.0011 |
| 0.10 | −0.0026 | −0.0003 | −0.0017 |
| 0.12 | −0.0037 | −0.0005 | −0.0023 |
| 0.14 | −0.0048 | −0.0007 | −0.0030 |
| 0.16 | −0.0061 | −0.0010 | −0.0038 |
| 0.18 | −0.0074 | −0.0013 | −0.0046 |
| 0.20 | −0.0088 | −0.0017 | −0.0054 |
| 0.22 | −0.0102 | −0.0022 | −0.0061 |
| 0.24 | −0.0116 | −0.0028 | −0.0068 |

Its rise is its mean move away from the gap at ±0.04 Å⁻¹, and a parabola has m/mₑ = 3.81 eV Å² × k² over that rise. These masses are the fitted series' at this one point, and the next section's average over all the warm carriers.

| Along | Rise (meV) | Mass (mₑ) |
| --- | --- | --- |
| [0 −1 0] | 0.40 | 15 |
| (−0.69, −0.16, 0.71) | 0.00 | flat |
| (0.70, 0.12, 0.71) | 0.30 | 20 |

The band at the electrons' edge, in eV from that edge, through k = (0.5, 0, 0.5):

| Distance (Å⁻¹) | Along [−1 0 0] | Along (0.00, 0.99, −0.10) | Along [1 1 2] |
| --- | --- | --- | --- |
| −0.24 | 0.0626 | 0.0072 | 0.0021 |
| −0.22 | 0.0537 | 0.0064 | 0.0020 |
| −0.20 | 0.0452 | 0.0055 | 0.0018 |
| −0.18 | 0.0372 | 0.0046 | 0.0016 |
| −0.16 | 0.0298 | 0.0038 | 0.0013 |
| −0.14 | 0.0231 | 0.0030 | 0.0011 |
| −0.12 | 0.0171 | 0.0023 | 0.0008 |
| −0.10 | 0.0120 | 0.0016 | 0.0006 |
| −0.08 | 0.0077 | 0.0010 | 0.0004 |
| −0.06 | 0.0043 | 0.0006 | 0.0002 |
| −0.04 | 0.0019 | 0.0002 | 0.0001 |
| −0.02 | 0.0004 | 0.0000 | 0.0000 |
| 0.00 | 0.0000 | 0.0000 | 0.0000 |
| 0.02 | 0.0004 | 0.0000 | 0.0000 |
| 0.04 | 0.0019 | 0.0002 | 0.0001 |
| 0.06 | 0.0043 | 0.0006 | 0.0002 |
| 0.08 | 0.0077 | 0.0010 | 0.0004 |
| 0.10 | 0.0120 | 0.0016 | 0.0006 |
| 0.12 | 0.0171 | 0.0023 | 0.0008 |
| 0.14 | 0.0231 | 0.0030 | 0.0011 |
| 0.16 | 0.0298 | 0.0038 | 0.0013 |
| 0.18 | 0.0372 | 0.0046 | 0.0016 |
| 0.20 | 0.0452 | 0.0055 | 0.0018 |
| 0.22 | 0.0537 | 0.0064 | 0.0020 |
| 0.24 | 0.0626 | 0.0072 | 0.0021 |

Its rises and masses are found in the same way.

| Along | Rise (meV) | Mass (mₑ) |
| --- | --- | --- |
| [−1 0 0] | 1.90 | 3.2 |
| (0.00, 0.99, −0.10) | 0.20 | flat |
| [1 1 2] | 0.10 | flat |

### Effective masses

The mass that counts for conduction averages over every valley and band that the carriers occupy. With one time τ between collisions, σ = ne²τ/m, so the calculated σ/τ and n give the tensor 1/m without any knowledge of τ.

For holes at 300 K, BoltzTraP2 returned these densities and conductivities, with σ/τ in 10¹⁶ S/(m s):

| Fermi level into the band (eV) | Holes per cm³ | xx | xy | xz | yy | yz | zz |
| --- | --- | --- | --- | --- | --- | --- | --- |
| −0.310 | 1.43×10¹⁶ | 0.0001 | −0.0001 | 0.0000 | 0.0005 | 0.0000 | 0.0001 |
| −0.290 | 3.10×10¹⁶ | 0.0003 | −0.0002 | 0.0000 | 0.0010 | 0.0000 | 0.0002 |
| −0.270 | 6.71×10¹⁶ | 0.0006 | −0.0003 | −0.0001 | 0.0022 | 0.0000 | 0.0005 |
| −0.250 | 1.45×10¹⁷ | 0.0013 | −0.0007 | −0.0002 | 0.0048 | 0.0001 | 0.0012 |
| −0.230 | 3.15×10¹⁷ | 0.0028 | −0.0016 | −0.0005 | 0.0104 | 0.0001 | 0.0025 |
| −0.210 | 6.83×10¹⁷ | 0.0061 | −0.0035 | −0.0010 | 0.0225 | 0.0003 | 0.0054 |
| −0.190 | 1.48×10¹⁸ | 0.0132 | −0.0075 | −0.0023 | 0.0488 | 0.0006 | 0.0117 |
| −0.170 | 3.21×10¹⁸ | 0.0286 | −0.0162 | −0.0049 | 0.1058 | 0.0013 | 0.0254 |
| −0.150 | 6.95×10¹⁸ | 0.0619 | −0.0351 | −0.0106 | 0.2288 | 0.0027 | 0.0549 |
| −0.130 | 1.50×10¹⁹ | 0.1337 | −0.0757 | −0.0230 | 0.4939 | 0.0058 | 0.1184 |
| −0.110 | 3.24×10¹⁹ | 0.2875 | −0.1624 | −0.0494 | 1.0606 | 0.0125 | 0.2540 |
| −0.090 | 6.95×10¹⁹ | 0.6125 | −0.3450 | −0.1054 | 2.2537 | 0.0263 | 0.5387 |

Between those rows, the 1.0×10¹⁷ holes per cm³ of a net doping of 10¹⁷ have this σ/τ, in the same unit:

```
    0.000892    -0.000506    -0.000153
   -0.000506     0.003299     0.000039
   -0.000153     0.000039     0.000791
```

Dividing by ne²/mₑ = 0.2818, also in that unit, gives 1/m in 1/mₑ:

```
    0.00317    -0.00179    -0.00054
   -0.00179     0.01171     0.00014
   -0.00054     0.00014     0.00281
```

Its principal masses are over 30 along [0 1 0], over 30 along (−0.69, −0.16, 0.71) and over 30 along (0.70, 0.12, 0.71). The conductivity mass of grains side by side is their harmonic mean, 170 mₑ, which says only that the band is flat and its carriers are localised. The Fermi level lies 0.260 eV from the edge, inside the gap, where one parabolic band of free electrons would hold 1.09×10¹⁵ per cm³. The density-of-states mass is therefore (1.00×10¹⁷/1.09×10¹⁵)^(2/3) = 20.4 mₑ.

With four different tenths of the k-points left out of the fit, though never the two at the edges, the conductivity mass is 170.3, 169.9, 170.1 and 170.5. Its largest change, 0.81 mₑ, is taken as the error from the sampling.

For electrons at 300 K, BoltzTraP2 returned these densities and conductivities, with σ/τ in 10¹⁶ S/(m s):

| Fermi level into the band (eV) | Electrons per cm³ | xx | xy | xz | yy | yz | zz |
| --- | --- | --- | --- | --- | --- | --- | --- |
| −0.290 | 1.06×10¹⁶ | 0.0077 | 0.0000 | 0.0000 | 0.0002 | 0.0000 | 0.0000 |
| −0.270 | 2.31×10¹⁶ | 0.0167 | −0.0001 | 0.0000 | 0.0003 | 0.0000 | 0.0001 |
| −0.250 | 5.01×10¹⁶ | 0.0363 | −0.0001 | 0.0000 | 0.0008 | −0.0001 | 0.0002 |
| −0.230 | 1.09×10¹⁷ | 0.0787 | −0.0003 | −0.0001 | 0.0016 | −0.0001 | 0.0004 |
| −0.210 | 2.35×10¹⁷ | 0.1706 | −0.0006 | −0.0001 | 0.0035 | −0.0003 | 0.0008 |
| −0.190 | 5.10×10¹⁷ | 0.3697 | −0.0014 | −0.0003 | 0.0077 | −0.0006 | 0.0018 |
| −0.170 | 1.10×10¹⁸ | 0.8010 | −0.0030 | −0.0007 | 0.0167 | −0.0013 | 0.0038 |
| −0.150 | 2.39×10¹⁸ | 1.7347 | −0.0065 | −0.0015 | 0.0360 | −0.0029 | 0.0083 |
| −0.130 | 5.17×10¹⁸ | 3.7522 | −0.0140 | −0.0032 | 0.0778 | −0.0062 | 0.0180 |
| −0.110 | 1.12×10¹⁹ | 8.0964 | −0.0301 | −0.0069 | 0.1672 | −0.0135 | 0.0387 |
| −0.090 | 2.40×10¹⁹ | 17.3793 | −0.0639 | −0.0148 | 0.3559 | −0.0289 | 0.0826 |
| −0.070 | 5.11×10¹⁹ | 36.8968 | −0.1329 | −0.0312 | 0.7424 | −0.0611 | 0.1737 |

Between those rows, the 1.0×10¹⁷ electrons per cm³ of a net doping of 10¹⁷ have this σ/τ, in the same unit:

```
    0.072541    -0.000272    -0.000062
   -0.000272     0.001509    -0.000121
   -0.000062    -0.000121     0.000348
```

Dividing by ne²/mₑ = 0.2818, also in that unit, gives 1/m in 1/mₑ:

```
    0.25743    -0.00096    -0.00022
   -0.00096     0.00536    -0.00043
   -0.00022    -0.00043     0.00123
```

Its principal masses are 3.9 along [1 0 0], over 30 along (0.00, 0.99, −0.10) and over 30 along [1 1 2]. The conductivity mass of grains side by side is their harmonic mean, 11.4 mₑ. The Fermi level lies 0.232 eV from the edge, inside the gap, where one parabolic band of free electrons would hold 3.16×10¹⁵ per cm³. The density-of-states mass is therefore (1.00×10¹⁷/3.16×10¹⁵)^(2/3) = 10.0 mₑ.

With four different tenths of the k-points left out of the fit, though never the two at the edges, the conductivity mass is 11.36, 11.37, 11.36 and 11.35. Its largest change, 0.0085 mₑ, is taken as the error from the sampling. BoltzTraP2's four fits and sums, for both carriers, took 18 s on 4 CPUs (Intel Xeon).

Hotter carriers reach further from the edge, where a band is no longer a parabola and other valleys begin:

| Carriers | T (K) | Lightest | Middle | Heaviest | Conductivity mass | Density-of-states mass |
| --- | --- | --- | --- | --- | --- | --- |
| holes | 300 | over 30 | over 30 | over 30 | over 30 | 20.4 |
| holes | 600 | over 30 | over 30 | over 30 | over 30 | 12.6 |
| holes | 900 | over 30 | over 30 | over 30 | over 30 | 9.60 |
| electrons | 300 | 3.88 | over 30 | over 30 | 11.4 | 10.0 |
| electrons | 600 | 5.45 | over 30 | over 30 | 16.1 | 7.51 |
| electrons | 900 | 7.58 | over 30 | over 30 | 22.4 | 6.40 |

### The undoped crystal

A band holds carriers as N = 2(m kT/2πħ²)^(3/2) levels at its edge would, with m the density-of-states mass above. Heat then excites nᵢ = √(N_c N_v) exp(−E_g/2kT) of each kind. The gap is 5.762 + 4.579 = 10.341 eV, with the correction from the dielectric-dependent hybrid of r²SCAN, and is kept at its value for atoms at rest. Hybrids differ in how much exact exchange they mix in, and so in the gap. In the calculation of this polymorph's optics, HSE06 widens it by 6.989 − 5.751 = 1.238 eV. That would multiply nᵢ at 300 K by exp((4.579 − 1.238) eV/2kT), which is about 1.2×10²⁸, and shows how uncertain nᵢ is.

| T (K) | N_c (per cm³) | N_v (per cm³) | E_g/2kT | nᵢ (per cm³) | Fermi level above the valence top (eV) |
| --- | --- | --- | --- | --- | --- |
| 300 | 7.93×10²⁰ | 2.30×10²¹ | 200.00 | 1.88×10⁻⁶⁶ | 5.184 |
| 600 | 1.46×10²¹ | 3.16×10²¹ | 100.00 | 8.01×10⁻²³ | 5.190 |
| 900 | 2.11×10²¹ | 3.88×10²¹ | 66.67 | 3.19×10⁻⁸ | 5.194 |

### Limits

A mass's error bar is its largest change when a tenth of the k-points is left out of the fit. That covers the sampling alone, and not the functional or the model. Spin–orbit coupling is left out of S73, though heavy elements make up much of a band edge in the run that relaxed the cell, so that side's mass is uncertain. No Boltzmann mobility is given for holes. The holes' conductivity mass is over 3 electron masses, so they would go only about an atomic spacing between collisions, and band transport doesn't describe them. No Boltzmann mobility is given for electrons. The electrons' conductivity mass is over 3 electron masses, so they would go only about an atomic spacing between collisions, and band transport doesn't describe them. Whether the crystal can be doped is a question for its defects.

## Thermoelectric transport in Y2Si3Se3F30 (S73)

The bands are VASP's, in r²SCAN, with a Hubbard U where the polymorph has one.

The values are those of state S73, which stands for the polymorph. The bands, and any rates of scattering, are those of the calculation of the carriers.

### From the bands alone

The Seebeck coefficient S is the mean entropy that a carrier takes with it, over its charge. It depends on how the time between collisions changes with energy, and not on its size, so with few carriers, all of one kind, the bands nearly settle it. Rigid bands are filled to each doping. Two simple models show how much it hangs on the scattering: one time for all carriers, and a rate in proportion to the density of states, as sound waves give. σ/τ is the conductivity for each second of that one time. A mean S is tr(σS)/tr σ, in which each direction counts by its conductivity, so off-diagonal terms can put it outside the three entries shown. The second model's rate can turn the sign of S, which is that model's doing and no prediction. Where heat excites about as many carriers as the doping gives, electrons and holes cancel in S, which then hangs on the gap and on the ratio of their times.

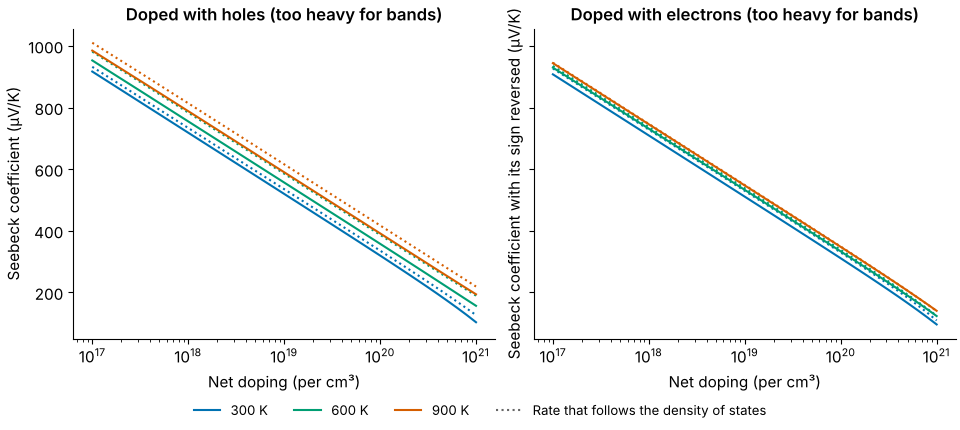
The Seebeck coefficient of Y2Si3Se3F30 (S73) from its bands alone, for grains side by side. Solid lines give every carrier the same time between collisions, and dotted ones a rate of scattering in proportion to the density of states. Where the carriers are too heavy for bands, the values are only formal.

With holes, which are too heavy for band transport, so that these are formal values, BoltzTraP2's sums give the following, with S in μV/K:

| T (K) | Net doping per cm³ | Fermi level into the band (eV) | S xx | S yy | S zz | Mean S | Mean S in the second model | σ/τ (S/(m s)) |
| --- | --- | --- | --- | --- | --- | --- | --- | --- |
| 300 | 10¹⁷ | −0.260 | +949 | +911 | +907 | +917 | +932 | 1.66×10¹³ |
| 300 | 3×10¹⁷ | −0.231 | +854 | +816 | +812 | +822 | +837 | 4.98×10¹³ |
| 300 | 10¹⁸ | −0.200 | +750 | +713 | +708 | +718 | +734 | 1.66×10¹⁴ |
| 300 | 3×10¹⁸ | −0.172 | +656 | +618 | +613 | +624 | +639 | 4.98×10¹⁴ |
| 300 | 10¹⁹ | −0.141 | +552 | +514 | +510 | +520 | +535 | 1.66×10¹⁵ |
| 300 | 3×10¹⁹ | −0.112 | +457 | +419 | +415 | +425 | +440 | 4.95×10¹⁵ |
| 300 | 10²⁰ | −0.080 | +353 | +314 | +310 | +320 | +336 | 1.62×10¹⁶ |
| 300 | 3×10²⁰ | −0.050 | +257 | +214 | +211 | +221 | +239 | 4.62×10¹⁶ |
| 300 | 10²¹ | −0.013 | +150 | +92 | +94 | +103 | +126 | 1.25×10¹⁷ |
| 600 | 10¹⁷ | −0.536 | +1021 | +923 | +952 | +953 | +981 | 9.30×10¹² |
| 600 | 3×10¹⁷ | −0.479 | +927 | +829 | +857 | +859 | +887 | 2.79×10¹³ |
| 600 | 10¹⁸ | −0.417 | +823 | +725 | +754 | +755 | +783 | 9.30×10¹³ |
| 600 | 3×10¹⁸ | −0.360 | +729 | +630 | +659 | +660 | +689 | 2.79×10¹⁴ |
| 600 | 10¹⁹ | −0.298 | +625 | +527 | +556 | +557 | +585 | 9.29×10¹⁴ |
| 600 | 3×10¹⁹ | −0.240 | +531 | +432 | +461 | +462 | +491 | 2.78×10¹⁵ |
| 600 | 10²⁰ | −0.177 | +427 | +327 | +357 | +358 | +387 | 9.14×10¹⁵ |
| 600 | 3×10²⁰ | −0.118 | +333 | +229 | +262 | +262 | +292 | 2.64×10¹⁶ |
| 600 | 10²¹ | −0.046 | +232 | +113 | +158 | +156 | +189 | 7.71×10¹⁶ |
| 900 | 10¹⁷ | −0.819 | +1038 | +949 | +987 | +985 | +1010 | 6.93×10¹² |
| 900 | 3×10¹⁷ | −0.734 | +945 | +855 | +894 | +891 | +917 | 2.08×10¹³ |
| 900 | 10¹⁸ | −0.641 | +843 | +751 | +791 | +788 | +814 | 6.95×10¹³ |
| 900 | 3×10¹⁸ | −0.556 | +749 | +657 | +696 | +694 | +719 | 2.08×10¹⁴ |
| 900 | 10¹⁹ | −0.462 | +645 | +553 | +592 | +590 | +616 | 6.94×10¹⁴ |
| 900 | 3×10¹⁹ | −0.377 | +550 | +458 | +498 | +495 | +521 | 2.08×10¹⁵ |
| 900 | 10²⁰ | −0.282 | +446 | +354 | +394 | +392 | +417 | 6.86×10¹⁵ |
| 900 | 3×10²⁰ | −0.194 | +351 | +258 | +300 | +297 | +323 | 2.01×10¹⁶ |
| 900 | 10²¹ | −0.090 | +245 | +150 | +198 | +194 | +219 | 6.14×10¹⁶ |

With four different tenths of the k-points left out of the fit, the mean S at 300 K and 10¹⁹ holes per cm³ is +519.6, +519.6, +519.6 and +519.7.

With electrons, which are too heavy for band transport, so that these are formal values, BoltzTraP2's sums give the following, with S in μV/K:

| T (K) | Net doping per cm³ | Fermi level into the band (eV) | S xx | S yy | S zz | Mean S | Mean S in the second model | σ/τ (S/(m s)) |
| --- | --- | --- | --- | --- | --- | --- | --- | --- |
| 300 | 10¹⁷ | −0.232 | −909 | −836 | −872 | −908 | −926 | 2.48×10¹⁴ |
| 300 | 3×10¹⁷ | −0.204 | −815 | −741 | −777 | −813 | −832 | 7.44×10¹⁴ |
| 300 | 10¹⁸ | −0.173 | −711 | −637 | −674 | −709 | −728 | 2.48×10¹⁵ |
| 300 | 3×10¹⁸ | −0.144 | −616 | −543 | −579 | −614 | −633 | 7.44×10¹⁵ |
| 300 | 10¹⁹ | −0.113 | −512 | −439 | −475 | −511 | −529 | 2.48×10¹⁶ |
| 300 | 3×10¹⁹ | −0.084 | −417 | −343 | −380 | −416 | −434 | 7.42×10¹⁶ |
| 300 | 10²⁰ | −0.052 | −312 | −238 | −276 | −311 | −329 | 2.46×10¹⁷ |
| 300 | 3×10²⁰ | −0.020 | −214 | −137 | −180 | −213 | −231 | 7.21×10¹⁷ |
| 300 | 10²¹ | +0.028 | −97 | −19 | −81 | −96 | −109 | 2.17×10¹⁸ |
| 600 | 10¹⁷ | −0.496 | −930 | −885 | −924 | −929 | −935 | 1.75×10¹⁴ |
| 600 | 3×10¹⁷ | −0.439 | −835 | −790 | −829 | −835 | −840 | 5.25×10¹⁴ |
| 600 | 10¹⁸ | −0.377 | −732 | −687 | −726 | −731 | −737 | 1.75×10¹⁵ |
| 600 | 3×10¹⁸ | −0.320 | −637 | −592 | −631 | −636 | −642 | 5.25×10¹⁵ |
| 600 | 10¹⁹ | −0.257 | −533 | −488 | −527 | −533 | −538 | 1.75×10¹⁶ |
| 600 | 3×10¹⁹ | −0.200 | −438 | −393 | −432 | −438 | −443 | 5.23×10¹⁶ |
| 600 | 10²⁰ | −0.137 | −334 | −289 | −329 | −333 | −338 | 1.72×10¹⁷ |
| 600 | 3×10²⁰ | −0.076 | −236 | −193 | −234 | −236 | −240 | 5.00×10¹⁷ |
| 600 | 10²¹ | +0.001 | −123 | −89 | −130 | −123 | −124 | 1.45×10¹⁸ |
| 900 | 10¹⁷ | −0.772 | −944 | −921 | −946 | −944 | −945 | 1.26×10¹⁴ |
| 900 | 3×10¹⁷ | −0.687 | −849 | −826 | −852 | −849 | −851 | 3.77×10¹⁴ |
| 900 | 10¹⁸ | −0.594 | −746 | −722 | −748 | −745 | −747 | 1.26×10¹⁵ |
| 900 | 3×10¹⁸ | −0.509 | −651 | −628 | −653 | −651 | −652 | 3.77×10¹⁵ |
| 900 | 10¹⁹ | −0.415 | −547 | −524 | −549 | −547 | −548 | 1.26×10¹⁶ |
| 900 | 3×10¹⁹ | −0.329 | −452 | −429 | −455 | −452 | −453 | 3.75×10¹⁶ |
| 900 | 10²⁰ | −0.235 | −348 | −325 | −351 | −348 | −349 | 1.24×10¹⁷ |
| 900 | 3×10²⁰ | −0.145 | −251 | −231 | −255 | −251 | −252 | 3.58×10¹⁷ |
| 900 | 10²¹ | −0.038 | −140 | −128 | −147 | −140 | −139 | 1.04×10¹⁸ |

With four different tenths of the k-points left out of the fit, the mean S at 300 K and 10¹⁹ electrons per cm³ is −510.6, −510.6, −510.6 and −510.6.

### Limits

The error bar on a Seebeck coefficient from the bands alone is its largest change when a tenth of the k-points is left out of the fit. That covers the sampling alone, and not the functional or the model. Spin–orbit coupling is left out of S73, though heavy elements make up much of a band edge in the run that relaxed the cell, so that side's mass is uncertain. No power factor is given for holes. The holes' conductivity mass is over 3 electron masses, so they would go only about an atomic spacing between collisions, and band transport doesn't describe them. No power factor is given for electrons. The electrons' conductivity mass is over 3 electron masses, so they would go only about an atomic spacing between collisions, and band transport doesn't describe them. The holes are so heavy that they may hop, and the Seebeck coefficient of a band then doesn't apply. The electrons are so heavy that they may hop, and the Seebeck coefficient of a band then doesn't apply. The bands are taken as rigid, and as they are at 0 K. Whether the crystal can be doped so far, or survives these temperatures, isn't decided here.
